# Simulated properties of Ga2Sb5F21, polymorph S114

The nominal charges in Ga2Sb5F21 are Ga +3, Sb +3 and F -1. A structure search gave the polymorphs and their orderings their names. “The learned potential” is the interatomic potential of that search. These logs supplement a report on the compound, whose other calculations supply the inputs that aren't derived here.

S114, an ordered state, as relaxed in r²SCAN+rVV10 with no U, in fractional coordinates:
P1; a 4.702, b 10.951, c 17.775, α 73.5, β 84.5, γ 79.6
Ga 0.087 0.457 0.236
Ga 0.761 0.452 0.104
Ga 0.671 0.444 0.742
Ga 0.340 0.445 0.609
Sb 0.423 0.119 0.359
Sb 0.909 0.765 0.479
Sb 0.669 0.105 0.115
Sb 0.776 0.416 0.429
Sb 0.358 0.767 0.235
Sb 0.913 0.098 0.873
Sb 0.200 0.758 0.978
Sb 0.255 0.101 0.620
Sb 0.290 0.409 0.938
Sb 0.995 0.743 0.735
F 0.117 0.845 0.867
F 0.336 0.147 0.463
F 0.406 0.964 0.177
F 0.257 0.324 0.318
F 0.176 0.595 0.267
F 0.750 0.469 0.303
F 0.968 0.337 0.191
F 0.879 0.575 0.150
F 0.429 0.452 0.173
F 0.585 0.574 0.022
F 0.764 0.197 0.353
F 0.344 0.757 0.128
F 0.733 0.958 0.409
F 0.698 0.307 0.073
F 0.293 0.178 0.072
F 0.578 0.157 0.212
F 0.121 0.453 0.044
F 0.361 0.445 0.425
F 0.770 0.600 0.405
F 0.958 0.848 0.229
F 0.156 0.767 0.384
F 0.855 0.746 0.635
F 0.765 0.174 0.960
F 0.062 0.932 0.672
F 0.862 0.301 0.815
F 0.759 0.580 0.774
F 0.336 0.443 0.810
F 0.542 0.327 0.695
F 0.449 0.564 0.659
F 0.997 0.450 0.672
F 0.178 0.586 0.529
F 0.296 0.132 0.883
F 0.192 0.852 0.505
F 0.033 0.946 0.982
F 0.257 0.307 0.577
F 0.874 0.160 0.580
F 0.129 0.139 0.719
F 0.684 0.445 0.545
F 0.883 0.433 0.920
F 0.262 0.599 0.903
F 0.627 0.834 0.760
F 0.563 0.822 0.954
Ga has 6 F at 1.81–1.94 Å; Sb has 3 or 4 F at 1.91–2.21 Å.
By those neighbours, the Ga polyhedra share corners and edges with one another and form chains; the Sb polyhedra share corners with one another and form isolated groups. All the bonds between cations and anions together form a three-dimensional network.

A calculation below may use another cell or other axes, or relax the structure again.

## Thermal expansion and heat capacity of polymorph S114

The phonons here are calculated in the learned interatomic potential that was used for the structure search.

A harmonic crystal doesn't expand. A real one does because its frequencies change with strain, so that straining it can lower the phonons' free energy at the cost of some elastic energy. Two routes are taken. The first expands to first order about the static structure, which gives every direction. The second finds the least of the free energy over several volumes, which also gives the bulk modulus against temperature, but it keeps the static shape of the cell at each volume. Neither includes the change of frequency that the phonons' own amplitudes bring.

### Polymorph S114

The structure (P1, 56 atoms) was taken from DFT and relaxed again in the learned potential, since phonons need a structure at rest in the forces that are used. Its volume went from 15.397 to 15.640 Å³ per atom, a change of 1.6%, and the furthest that an atom moved within the cell was 0.156 Å. The conventional cell is then a = 4.732, b = 11.084 and c = 17.845 Å, with α = 72.1°, β = 84.3° and γ = 79.9°.

The force constants come from moving each of the 56 atoms of the primitive cell by ±0.02 Å along three axes, in a supercell of 2408 atoms. On a mesh of 14×6×4 wave vectors, which avoids Γ, the frequencies reach 20.08 THz and average 8.00 THz. As interpolated, the lowest is imaginary, at 0.46i THz, and the 0.04% of the modes that are imaginary or under 0.1 THz are left out of every sum.



The mesh's modes are spread as follows, per atom of the crystal. Each mode is divided among the elements by their shares of its kinetic energy.

| Frequency (THz) | All | F | Ga | Sb |
| --- | --- | --- | --- | --- |
| 0.00 to 0.67 | 0.0233 | 0.0100 | 0.0015 | 0.0118 |
| 0.67 to 1.34 | 0.1509 | 0.0757 | 0.0062 | 0.0690 |
| 1.34 to 2.01 | 0.2058 | 0.1000 | 0.0098 | 0.0960 |
| 2.01 to 2.68 | 0.1943 | 0.1030 | 0.0099 | 0.0815 |
| 2.68 to 3.35 | 0.1786 | 0.1114 | 0.0098 | 0.0574 |
| 3.35 to 4.02 | 0.1481 | 0.1004 | 0.0090 | 0.0386 |
| 4.02 to 4.69 | 0.1408 | 0.1003 | 0.0093 | 0.0312 |
| 4.69 to 5.36 | 0.1213 | 0.0959 | 0.0134 | 0.0120 |
| 5.36 to 6.02 | 0.1623 | 0.1376 | 0.0110 | 0.0137 |
| 6.02 to 6.69 | 0.1759 | 0.1473 | 0.0140 | 0.0146 |
| 6.69 to 7.36 | 0.1622 | 0.1357 | 0.0143 | 0.0122 |
| 7.36 to 8.03 | 0.1468 | 0.1202 | 0.0142 | 0.0124 |
| 8.03 to 8.70 | 0.1386 | 0.1151 | 0.0111 | 0.0124 |
| 8.70 to 9.37 | 0.0994 | 0.0801 | 0.0088 | 0.0105 |
| 9.37 to 10.04 | 0.0578 | 0.0428 | 0.0095 | 0.0056 |
| 10.04 to 10.71 | 0.0560 | 0.0460 | 0.0084 | 0.0017 |
| 10.71 to 11.38 | 0.0580 | 0.0477 | 0.0089 | 0.0014 |
| 11.38 to 12.05 | 0.0387 | 0.0355 | 0.0025 | 0.0006 |
| 12.05 to 12.72 | 0.0538 | 0.0477 | 0.0054 | 0.0007 |
| 12.72 to 13.39 | 0.0484 | 0.0428 | 0.0040 | 0.0016 |
| 13.39 to 14.06 | 0.0280 | 0.0243 | 0.0032 | 0.0005 |
| 14.06 to 14.73 | 0.0387 | 0.0332 | 0.0049 | 0.0006 |
| 14.73 to 15.40 | 0.0508 | 0.0428 | 0.0063 | 0.0017 |
| 15.40 to 16.07 | 0.0962 | 0.0849 | 0.0067 | 0.0047 |
| 16.07 to 16.74 | 0.0783 | 0.0681 | 0.0040 | 0.0063 |
| 16.74 to 17.40 | 0.0912 | 0.0789 | 0.0011 | 0.0112 |
| 17.40 to 18.07 | 0.0456 | 0.0402 | 0.0018 | 0.0036 |
| 18.07 to 18.74 | 0.0939 | 0.0809 | 0.0021 | 0.0109 |
| 18.74 to 19.41 | 0.0796 | 0.0688 | 0.0011 | 0.0098 |
| 19.41 to 20.08 | 0.0357 | 0.0328 | 0.0018 | 0.0012 |

#### Heat capacity and entropy

With x = hν/kT, a mode adds k·x²eˣ/(eˣ − 1)² to the heat capacity, k[x/(eˣ − 1) − ln(1 − e⁻ˣ)] to the entropy, and hν/2 + kT ln(1 − e⁻ˣ) to the free energy. These are averaged over the mesh, and given per atom. The mean square frequency is 94.62 THz², which corresponds to a Debye temperature of (h/k)·√(5⟨ν²⟩/3) = 603 K.

| T (K) | Free energy (meV) | Energy (meV) | Entropy (k) | Cv (k) | Cv (J/(g K)) |
| --- | --- | --- | --- | --- | --- |
| 0 | 49.61 | 49.61 | 0.0000 | 0.0000 | 0.0000 |
| 30 | 49.43 | 49.99 | 0.2153 | 0.3881 | 0.0787 |
| 40 | 49.19 | 50.40 | 0.3509 | 0.5612 | 0.1139 |
| 50 | 48.83 | 50.95 | 0.4939 | 0.7256 | 0.1472 |
| 75 | 47.37 | 52.93 | 0.8603 | 1.0962 | 0.2225 |
| 100 | 45.13 | 55.63 | 1.2191 | 1.4030 | 0.2847 |
| 125 | 42.13 | 58.93 | 1.5600 | 1.6534 | 0.3355 |
| 150 | 38.42 | 62.72 | 1.8803 | 1.8593 | 0.3773 |
| 200 | 29.04 | 71.45 | 2.4606 | 2.1700 | 0.4404 |
| 250 | 17.32 | 81.28 | 2.9691 | 2.3825 | 0.4835 |
| 300 | 3.54 | 91.88 | 3.4172 | 2.5290 | 0.5132 |
| 350 | −12.06 | 103.01 | 3.8152 | 2.6319 | 0.5341 |
| 400 | −29.28 | 114.52 | 4.1718 | 2.7059 | 0.5491 |
| 450 | −47.96 | 126.30 | 4.4938 | 2.7603 | 0.5602 |
| 500 | −67.96 | 138.29 | 4.7868 | 2.8014 | 0.5685 |
| 600 | −111.49 | 162.69 | 5.3030 | 2.8576 | 0.5799 |
| 700 | −159.15 | 187.48 | 5.7463 | 2.8931 | 0.5871 |
| 800 | −210.37 | 212.52 | 6.1343 | 2.9169 | 0.5919 |
| 900 | −264.75 | 237.73 | 6.4789 | 2.9336 | 0.5953 |
| 1000 | −321.93 | 263.07 | 6.7886 | 2.9456 | 0.5978 |

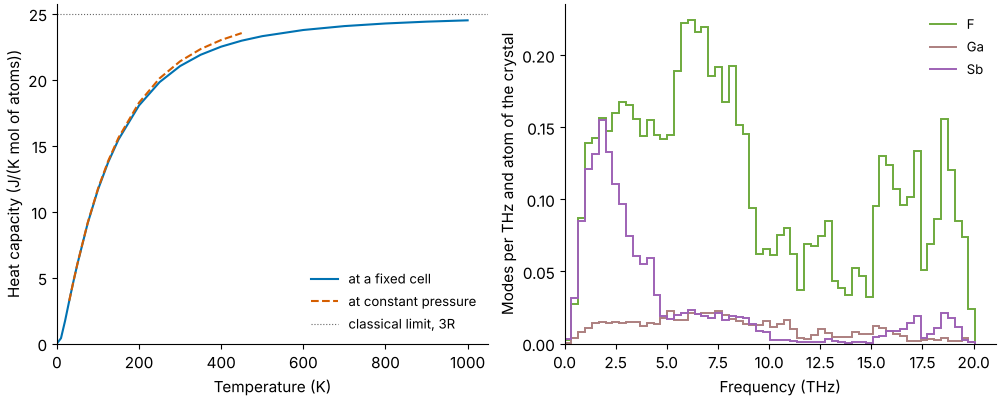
The lattice's heat capacity in S114 (left), and the density of the phonons from which it comes, divided among the elements by their shares of each mode's kinetic energy (right). The curve at constant pressure ends before the strain from warming passes 1.7% in the mean or 3% in one direction.

#### Stiffness

The cell was strained by ±0.6% in each of the six Voigt directions, with shears as engineering strains, and its atoms were relaxed each time. x, y and z are the Cartesian axes in which the conventional cell's unit vectors are a = (1.000, 0.000, 0.000), b = (0.175, 0.985, 0.000), c = (0.098, 0.296, 0.950). Stresses are in GPa, and positive in tension.

| Strain | xx | yy | zz | yz | xz | xy | Energy (meV/atom) | Largest shift (Å) |
| --- | --- | --- | --- | --- | --- | --- | --- | --- |
| +xx | 0.223 | 0.060 | 0.102 | 0.000 | −0.012 | −0.005 | 0.066 | 0.029 |
| −xx | −0.235 | −0.063 | −0.105 | 0.000 | 0.014 | 0.005 | 0.070 | 0.031 |
| +yy | 0.056 | 0.267 | 0.094 | −0.095 | 0.051 | 0.019 | 0.079 | 0.044 |
| −yy | −0.067 | −0.294 | −0.095 | 0.106 | −0.050 | −0.021 | 0.087 | 0.039 |
| +zz | 0.102 | 0.090 | 0.332 | 0.044 | −0.035 | −0.019 | 0.099 | 0.028 |
| −zz | −0.107 | −0.099 | −0.339 | −0.046 | 0.037 | 0.018 | 0.099 | 0.032 |
| +yz | −0.001 | −0.103 | 0.045 | 0.097 | −0.036 | −0.011 | 0.029 | 0.032 |
| −yz | −0.001 | 0.098 | −0.046 | −0.098 | 0.036 | 0.010 | 0.030 | 0.029 |
| +xz | −0.013 | 0.049 | −0.035 | −0.036 | 0.072 | 0.016 | 0.023 | 0.022 |
| −xz | 0.013 | −0.052 | 0.036 | 0.036 | −0.071 | −0.018 | 0.023 | 0.023 |
| +xy | −0.005 | 0.019 | −0.018 | −0.011 | 0.018 | 0.047 | 0.015 | 0.033 |
| −xy | 0.005 | −0.021 | 0.020 | 0.011 | −0.016 | −0.048 | 0.016 | 0.029 |

Each column of the stiffness is the difference between two such stresses over 0.012. So C₁₁ = (0.223 − (−0.235))/0.012 = 38.2 GPa. Making the matrix symmetric and giving it the relaxed structure's symmetry changes no entry by more than 0.1 GPa.

| C (GPa) | xx | yy | zz | yz | xz | xy |
| --- | --- | --- | --- | --- | --- | --- |
| xx | 38.2 | 10.3 | 17.3 | 0.0 | −2.2 | −0.9 |
| yy | 10.3 | 46.8 | 15.8 | −16.7 | 8.4 | 3.4 |
| zz | 17.3 | 15.8 | 55.9 | 7.5 | −6.0 | −3.1 |
| yz | 0.0 | −16.7 | 7.5 | 16.3 | −6.0 | −1.8 |
| xz | −2.2 | 8.4 | −6.0 | −6.0 | 11.9 | 2.8 |
| xy | −0.9 | 3.4 | −3.1 | −1.8 | 2.8 | 7.9 |

Its least eigenvalue is 4.9 GPa, so it resists every strain. Its inverse is the compliance S, and one over the sum of S's upper left nine entries is the static bulk modulus under even pressure, 21.7 GPa.

#### Grüneisen parameters

The force constants were calculated again in each of the twelve strained cells. A mode with eigenvector e and angular frequency ω then has γᵢ = −⟨e|∂D/∂εᵢ|e⟩/(2ω²) = −∂ln ω/∂εᵢ, where D is the dynamical matrix, and its volume parameter is the mean of γ along x, y and z. The optical modes at Γ are these. Modes within 0.005 THz share their mean. No separate long-range electric term is added to the phonons, so the splitting of longitudinal from transverse optical modes is missing at Γ and rough near it.

| Mode | THz | Mostly | γ xx | γ yy | γ zz | γ volume |
| --- | --- | --- | --- | --- | --- | --- |
| 4 | 0.56 | Sb 47% | 2.83 | 3.65 | −0.94 | 1.85 |
| 5 | 0.69 | Sb 51% | 2.38 | −1.17 | −0.12 | 0.37 |
| 6 | 0.76 | F 53% | −2.12 | −7.17 | −0.09 | −3.13 |
| 7 | 0.92 | Sb 53% | 0.79 | −1.78 | −1.43 | −0.81 |
| 8 | 0.97 | Sb 57% | 1.08 | 1.55 | −3.14 | −0.17 |
| 9 | 1.09 | Sb 55% | 0.83 | 1.72 | −0.46 | 0.69 |
| 10 | 1.13 | F 51% | 0.38 | −0.58 | 2.99 | 0.93 |
| 11 | 1.17 | F 48% | 0.60 | −0.31 | 1.25 | 0.51 |
| 12 | 1.21 | F 52% | −1.08 | 0.12 | 0.63 | −0.11 |
| 13 | 1.34 | F 48% | 1.81 | 2.76 | 0.46 | 1.68 |
| 14 | 1.44 | F 52% | 0.63 | −0.88 | 0.78 | 0.18 |
| 15 | 1.49 | Sb 55% | 0.96 | 1.58 | 1.06 | 1.20 |
| 16 | 1.55 | Sb 59% | 0.55 | 1.06 | 0.35 | 0.65 |
| 17 | 1.59 | F 51% | 0.92 | 1.74 | 1.25 | 1.31 |
| 18 | 1.63 | F 47% | 0.62 | 1.17 | 1.54 | 1.11 |
| 19 | 1.75 | Sb 53% | 0.39 | 0.97 | 0.09 | 0.48 |
| 20 | 1.75 | F 57% | 1.23 | 1.58 | 0.51 | 1.10 |
| 21 | 1.81 | F 52% | 0.27 | 0.33 | 0.75 | 0.45 |
| 22 | 1.89 | Sb 50% | 0.33 | 1.51 | 2.30 | 1.38 |
| 23 | 1.99 | F 55% | 0.30 | 1.41 | 1.55 | 1.09 |
| 24 | 2.02 | F 55% | 1.20 | 1.33 | 0.69 | 1.07 |
| 25 | 2.15 | Sb 52% | 1.11 | 1.21 | 0.82 | 1.05 |
| 26 | 2.19 | F 58% | 2.52 | 1.01 | 1.07 | 1.54 |
| 27 | 2.23 | F 62% | 1.46 | 0.72 | 1.00 | 1.06 |
| 28 | 2.29 | Sb 51% | 1.32 | 1.34 | 0.98 | 1.21 |
| 29 | 2.33 | F 67% | 2.45 | 1.55 | 1.53 | 1.84 |
| 30 | 2.46 | F 68% | 1.12 | 1.37 | 1.43 | 1.31 |
| 31 | 2.56 | F 62% | 0.66 | 0.50 | 1.25 | 0.80 |
| 32 | 2.61 | F 62% | 1.14 | 1.09 | 1.72 | 1.32 |
| 33 | 2.63 | F 52% | 0.96 | 0.71 | 1.50 | 1.06 |
| 34 | 2.78 | F 51% | 0.72 | 0.87 | 1.96 | 1.18 |
| 35 | 2.80 | F 65% | 1.21 | 1.95 | 2.18 | 1.78 |
| 36 | 2.93 | F 61% | 1.04 | 0.34 | 1.28 | 0.89 |
| 37 | 3.02 | F 57% | 0.51 | 0.80 | 2.11 | 1.14 |
| 38 | 3.07 | F 59% | 0.51 | 1.23 | 0.93 | 0.89 |
| 39 | 3.09 | F 68% | 1.02 | 1.24 | 1.83 | 1.36 |
| 40 | 3.17 | F 71% | 0.93 | 0.45 | 1.87 | 1.08 |
| 41 | 3.19 | F 72% | 0.79 | 0.77 | 0.67 | 0.74 |
| 42 | 3.29 | F 68% | 1.28 | 0.44 | 1.19 | 0.97 |
| 43 | 3.31 | F 73% | 0.60 | 0.36 | 1.00 | 0.65 |
| 44 | 3.46 | F 70% | 1.77 | 0.71 | 1.81 | 1.43 |
| 45 | 3.53 | F 75% | 1.06 | 0.42 | 1.73 | 1.07 |
| 46 | 3.61 | F 68% | 0.62 | 0.89 | 0.29 | 0.60 |
| 47 | 3.66 | F 74% | 1.11 | 1.06 | 1.23 | 1.13 |
| 48 | 3.76 | F 74% | 1.10 | 1.48 | 0.68 | 1.09 |
| 49 | 3.88 | F 74% | 0.96 | 1.28 | 0.88 | 1.04 |
| 50 | 3.91 | F 68% | 0.84 | −0.41 | 1.63 | 0.69 |
| 51 | 3.98 | F 75% | 0.58 | 0.24 | 0.55 | 0.46 |
| 52 | 4.07 | F 69% | 0.80 | 1.93 | 0.91 | 1.21 |
| 53 | 4.11 | F 66% | 0.92 | 1.39 | 1.51 | 1.27 |
| 54 | 4.14 | F 60% | 0.87 | 1.36 | 1.53 | 1.25 |
| 55 | 4.30 | F 71% | 0.60 | 1.34 | 1.01 | 0.98 |
| 56 | 4.40 | F 80% | 0.81 | 1.62 | 1.26 | 1.23 |
| 57 | 4.42 | F 79% | 1.48 | 2.25 | 0.69 | 1.47 |
| 58 | 4.45 | F 76% | 0.98 | 1.47 | 0.80 | 1.08 |
| 59 | 4.68 | F 88% | 0.95 | 0.59 | 0.71 | 0.75 |
| 60 | 4.82 | F 81% | 1.21 | 1.39 | 0.41 | 1.00 |
| 61 | 4.92 | F 83% | 1.04 | 1.69 | 0.70 | 1.14 |
| 62 | 5.05 | F 82% | 0.99 | 1.43 | 0.67 | 1.03 |
| 63 | 5.10 | F 81% | 0.44 | 0.93 | 0.51 | 0.62 |
| 64 | 5.18 | F 73% | 0.75 | 1.11 | 0.14 | 0.67 |
| 65 | 5.27 | F 79% | 0.84 | 1.50 | 0.72 | 1.02 |
| 66 | 5.36 | F 80% | 0.75 | 0.85 | 0.88 | 0.83 |
| 67 | 5.42 | F 87% | 0.96 | 0.97 | 0.75 | 0.89 |
| 68 | 5.59 | F 83% | 0.88 | 1.51 | 1.00 | 1.13 |
| 69 | 5.67 | F 81% | 0.59 | 0.74 | 1.00 | 0.78 |
| 70 | 5.76 | F 89% | 0.53 | 0.79 | 0.88 | 0.73 |
| 71 | 5.82 | F 84% | 0.58 | 0.73 | 0.73 | 0.68 |
| 72 | 5.88 | F 83% | 0.59 | 0.87 | 0.75 | 0.74 |
| 73 | 5.90 | F 92% | 0.61 | 1.11 | 0.26 | 0.66 |
| 74 | 6.01 | F 83% | 0.99 | 1.63 | 0.69 | 1.10 |
| 75 | 6.06 | F 88% | 0.49 | 0.43 | 0.36 | 0.42 |
| 76 | 6.11 | F 86% | 0.69 | 0.51 | 0.40 | 0.53 |
| 77 | 6.17 | F 85% | 0.83 | 0.70 | 0.89 | 0.80 |
| 78 | 6.30 | F 82% | 0.21 | 0.75 | 0.37 | 0.44 |
| 79 | 6.33 | F 88% | 0.44 | 1.18 | 0.56 | 0.72 |
| 80 | 6.43 | F 76% | 0.45 | 1.06 | 0.59 | 0.70 |
| 81 | 6.49 | F 87% | 0.69 | 0.75 | 0.42 | 0.62 |
| 82 | 6.54 | F 63% | 0.30 | 0.59 | 0.42 | 0.44 |
| 83 | 6.60 | F 91% | 0.84 | 0.71 | 0.36 | 0.64 |
| 84 | 6.64 | F 86% | 0.57 | 0.60 | 0.62 | 0.60 |
| 85 | 6.77 | F 83% | 0.84 | 0.79 | 0.70 | 0.78 |
| 86 | 6.87 | F 86% | 0.63 | 1.06 | 0.48 | 0.72 |
| 87 | 6.88 | F 85% | 0.52 | 1.13 | 0.37 | 0.67 |
| 88 | 6.97 | F 87% | 0.28 | 0.78 | 0.47 | 0.51 |
| 89 | 7.00 | F 82% | 0.45 | 0.66 | 0.20 | 0.44 |
| 90 | 7.08 | F 81% | 0.62 | 1.00 | 0.40 | 0.67 |
| 91 | 7.11 | F 83% | 0.43 | 0.59 | 0.30 | 0.44 |
| 92 | 7.12 | F 82% | 0.29 | 0.65 | 0.43 | 0.46 |
| 93 | 7.23 | F 86% | 0.35 | 0.45 | 0.45 | 0.41 |
| 94 | 7.45 | F 74% | 0.41 | 0.36 | 0.51 | 0.43 |
| 95 | 7.51 | F 85% | 0.14 | 0.49 | 0.32 | 0.32 |
| 96 | 7.57 | F 85% | 0.25 | 0.43 | 0.38 | 0.35 |
| 97 | 7.59 | F 80% | 0.33 | 0.37 | 0.31 | 0.34 |
| 98 | 7.66 | F 79% | 0.31 | 0.77 | 0.35 | 0.48 |
| 99 | 7.73 | F 80% | 0.22 | 0.46 | 0.43 | 0.37 |
| 100 | 7.85 | F 85% | 0.56 | 0.99 | 0.52 | 0.69 |
| 101 | 7.91 | F 74% | 0.26 | 0.68 | 0.25 | 0.39 |
| 102 | 8.03 | F 85% | 0.81 | 0.95 | 0.35 | 0.70 |
| 103 | 8.10 | F 86% | 0.34 | 0.47 | 0.62 | 0.48 |
| 104 | 8.15 | F 86% | 0.53 | 0.84 | 0.52 | 0.63 |
| 105 | 8.25 | F 81% | 0.40 | 0.79 | 0.33 | 0.51 |
| 106 | 8.28 | F 85% | 0.48 | 1.08 | 0.38 | 0.65 |
| 107 | 8.45 | F 79% | 0.25 | 0.59 | 0.49 | 0.44 |
| 108 | 8.64 | F 74% | 0.36 | 0.48 | 0.40 | 0.41 |
| 109 | 8.68 | F 81% | 0.44 | 0.86 | 0.47 | 0.59 |
| 110 | 8.76 | F 77% | 0.40 | 0.68 | 0.71 | 0.60 |
| 111 | 8.87 | F 79% | 0.53 | 1.00 | 0.36 | 0.63 |
| 112 | 8.95 | F 74% | 0.52 | 1.32 | 0.48 | 0.77 |
| 113 | 9.12 | F 63% | 0.57 | 0.53 | 0.51 | 0.54 |
| 114 | 9.31 | F 74% | 0.52 | 0.98 | 0.94 | 0.81 |
| 115 | 9.46 | F 78% | 0.46 | 0.70 | 0.68 | 0.62 |
| 116 | 9.63 | F 83% | 0.66 | 1.14 | 0.97 | 0.92 |
| 117 | 9.91 | F 59% | 0.72 | 0.50 | 0.94 | 0.72 |
| 118 | 9.96 | F 79% | 0.50 | 0.85 | 0.54 | 0.63 |
| 119 | 10.16 | F 81% | 0.61 | 1.16 | 1.05 | 0.94 |
| 120 | 10.20 | F 79% | 0.89 | 0.73 | 1.17 | 0.93 |
| 121 | 10.58 | F 87% | 0.76 | 0.06 | 1.49 | 0.77 |
| 122 | 10.60 | F 78% | 0.65 | 0.69 | 1.00 | 0.78 |
| 123 | 11.13 | F 88% | 0.72 | 1.27 | 1.03 | 1.00 |
| 124 | 11.30 | F 93% | 0.66 | 1.48 | 0.81 | 0.99 |
| 125 | 11.39 | F 96% | 0.92 | 2.27 | 0.59 | 1.26 |
| 126 | 11.62 | F 96% | 0.66 | 0.85 | 0.77 | 0.76 |
| 127 | 11.86 | F 96% | 0.70 | 0.92 | 0.92 | 0.85 |
| 128 | 11.96 | F 95% | 0.75 | 0.51 | 0.80 | 0.69 |
| 129 | 12.45 | F 83% | 0.61 | 0.71 | 0.34 | 0.55 |
| 130 | 12.65 | F 87% | 0.42 | 0.35 | 0.78 | 0.52 |
| 131 | 12.98 | F 90% | 0.19 | 0.06 | 0.74 | 0.33 |
| 132 | 13.03 | F 87% | −0.04 | −0.42 | 0.61 | 0.05 |
| 133 | 13.16 | F 89% | 0.60 | 0.09 | 1.04 | 0.58 |
| 134 | 14.06 | F 88% | 0.42 | 0.02 | 0.70 | 0.38 |
| 135 | 14.38 | F 85% | 0.15 | 0.91 | 0.69 | 0.58 |
| 136 | 14.49 | F 87% | 0.15 | 0.57 | 0.35 | 0.36 |
| 137 | 15.13 | F 83% | 0.32 | 1.02 | 0.21 | 0.52 |
| 138 | 15.31 | F 86% | 0.09 | 0.40 | −0.94 | −0.15 |
| 139 | 15.34 | F 85% | 0.23 | 0.61 | −0.22 | 0.21 |
| 140 | 15.49 | F 88% | 0.12 | −0.07 | 0.05 | 0.03 |
| 141 | 15.58 | F 87% | 0.15 | −0.05 | 0.10 | 0.07 |
| 142 | 15.72 | F 89% | −0.06 | 0.26 | 0.14 | 0.11 |
| 143 | 15.81 | F 87% | 0.00 | 0.18 | −0.26 | −0.03 |
| 144 | 15.90 | F 89% | −0.02 | 0.26 | 0.09 | 0.11 |
| 145 | 16.02 | F 90% | 0.38 | −0.07 | 0.62 | 0.31 |
| 146 | 16.35 | F 87% | 0.07 | −0.14 | −0.07 | −0.05 |
| 147 | 16.38 | F 88% | −0.28 | −0.04 | 0.06 | −0.09 |
| 148 | 16.53 | F 88% | −0.65 | −0.03 | 0.03 | −0.22 |
| 149 | 16.68 | F 87% | −0.91 | 0.01 | 0.03 | −0.29 |
| 150 | 16.77 | F 86% | −0.31 | −0.03 | −0.18 | −0.17 |
| 151 | 16.97 | F 87% | −0.41 | −0.30 | −0.21 | −0.31 |
| 152 | 17.11 | F 87% | −0.75 | −0.30 | 0.00 | −0.35 |
| 153 | 17.18 | F 87% | −0.40 | −0.20 | −0.38 | −0.33 |
| 154 | 17.33 | F 86% | −0.32 | −0.13 | −0.24 | −0.23 |
| 155 | 17.45 | F 87% | −0.26 | −0.27 | −0.29 | −0.27 |
| 156 | 17.82 | F 87% | −0.27 | −0.07 | −0.02 | −0.12 |
| 157 | 17.97 | F 87% | −0.24 | −0.02 | 0.10 | −0.05 |
| 158 | 18.11 | F 88% | −0.12 | 0.20 | 0.03 | 0.03 |
| 159 | 18.16 | F 86% | −0.11 | −0.01 | −0.16 | −0.10 |
| 160 | 18.28 | F 84% | 0.05 | 0.16 | −0.23 | −0.01 |
| 161 | 18.38 | F 86% | −0.13 | −0.04 | −0.24 | −0.14 |
| 162 | 18.52 | F 86% | 0.03 | 0.10 | 0.09 | 0.07 |
| 163 | 18.66 | F 86% | 0.00 | 0.02 | −0.18 | −0.05 |
| 164 | 18.71 | F 85% | 0.00 | −0.03 | −0.09 | −0.04 |
| 165 | 18.84 | F 85% | −0.04 | 0.05 | −0.14 | −0.04 |
| 166 | 18.93 | F 87% | 0.01 | 0.18 | −0.14 | 0.02 |
| 167 | 19.46 | F 96% | 1.00 | −0.28 | 0.58 | 0.43 |
| 168 | 19.65 | F 91% | 1.05 | −0.33 | 0.59 | 0.44 |

Over the whole mesh, with the branches numbered by frequency at each wave vector:

| Branch | Range (THz) | Mean γ | Its standard deviation | Heat capacity at 300 K (k) | Mostly |
| --- | --- | --- | --- | --- | --- |
| 1 | 0.46i to 0.80 | −3.84 | 4.37 | 0.946 | F 48% |
| 2 | 0.11i to 0.86 | −1.37 | 2.06 | 0.981 | Sb 48% |
| 3 | 0.18 to 0.98 | −0.75 | 1.44 | 0.999 | F 48% |
| 4 | 0.51 to 1.08 | −0.15 | 0.90 | 0.998 | F 49% |
| 5 | 0.67 to 1.15 | 0.08 | 0.80 | 0.998 | F 51% |
| 6 | 0.76 to 1.21 | 0.31 | 0.84 | 0.998 | F 52% |
| 7 | 0.83 to 1.28 | 0.64 | 0.59 | 0.997 | F 52% |
| 8 | 0.96 to 1.39 | 0.92 | 0.70 | 0.997 | F 50% |
| 9 | 1.03 to 1.47 | 0.95 | 0.56 | 0.997 | F 51% |
| 10 | 1.09 to 1.52 | 1.03 | 0.55 | 0.996 | F 51% |
| 11 | 1.15 to 1.56 | 1.09 | 0.47 | 0.996 | F 50% |
| 12 | 1.21 to 1.62 | 1.13 | 0.42 | 0.996 | F 48% |
| 13 | 1.24 to 1.68 | 1.19 | 0.43 | 0.995 | F 48% |
| 14 | 1.35 to 1.74 | 1.13 | 0.41 | 0.995 | F 48% |
| 15 | 1.44 to 1.81 | 1.17 | 0.37 | 0.994 | F 49% |
| 16 | 1.49 to 1.86 | 1.16 | 0.35 | 0.994 | F 48% |
| 17 | 1.54 to 1.89 | 1.15 | 0.36 | 0.994 | F 48% |
| 18 | 1.63 to 1.93 | 1.10 | 0.25 | 0.993 | Sb 48% |
| 19 | 1.68 to 2.00 | 1.19 | 0.31 | 0.993 | Sb 48% |
| 20 | 1.73 to 2.03 | 1.23 | 0.27 | 0.992 | Sb 49% |
| 21 | 1.80 to 2.10 | 1.19 | 0.27 | 0.992 | Sb 48% |
| 22 | 1.87 to 2.14 | 1.19 | 0.24 | 0.991 | Sb 48% |
| 23 | 1.93 to 2.19 | 1.24 | 0.22 | 0.991 | F 49% |
| 24 | 2.02 to 2.25 | 1.17 | 0.20 | 0.990 | F 51% |
| 25 | 2.08 to 2.29 | 1.15 | 0.21 | 0.990 | F 50% |
| 26 | 2.15 to 2.37 | 1.20 | 0.21 | 0.989 | F 50% |
| 27 | 2.21 to 2.43 | 1.21 | 0.22 | 0.989 | F 52% |
| 28 | 2.27 to 2.47 | 1.22 | 0.18 | 0.988 | F 52% |
| 29 | 2.33 to 2.54 | 1.25 | 0.20 | 0.987 | F 55% |
| 30 | 2.39 to 2.59 | 1.18 | 0.19 | 0.987 | F 58% |
| 31 | 2.50 to 2.64 | 1.16 | 0.20 | 0.986 | F 58% |
| 32 | 2.54 to 2.71 | 1.14 | 0.22 | 0.985 | F 58% |
| 33 | 2.60 to 2.76 | 1.20 | 0.23 | 0.985 | F 58% |
| 34 | 2.66 to 2.83 | 1.27 | 0.25 | 0.984 | F 58% |
| 35 | 2.75 to 2.87 | 1.23 | 0.20 | 0.983 | F 59% |
| 36 | 2.83 to 2.95 | 1.14 | 0.18 | 0.982 | F 61% |
| 37 | 2.89 to 3.02 | 1.07 | 0.17 | 0.982 | F 63% |
| 38 | 2.95 to 3.09 | 1.02 | 0.19 | 0.981 | F 62% |
| 39 | 3.01 to 3.16 | 1.08 | 0.15 | 0.980 | F 64% |
| 40 | 3.07 to 3.22 | 0.99 | 0.16 | 0.979 | F 65% |
| 41 | 3.15 to 3.30 | 1.04 | 0.21 | 0.978 | F 65% |
| 42 | 3.23 to 3.37 | 0.93 | 0.17 | 0.977 | F 66% |
| 43 | 3.29 to 3.45 | 0.95 | 0.17 | 0.976 | F 67% |
| 44 | 3.35 to 3.52 | 1.03 | 0.17 | 0.975 | F 68% |
| 45 | 3.45 to 3.59 | 0.96 | 0.16 | 0.974 | F 66% |
| 46 | 3.53 to 3.69 | 0.99 | 0.19 | 0.973 | F 67% |
| 47 | 3.62 to 3.76 | 0.97 | 0.16 | 0.972 | F 69% |
| 48 | 3.69 to 3.85 | 0.93 | 0.18 | 0.970 | F 69% |
| 49 | 3.77 to 3.92 | 0.95 | 0.14 | 0.969 | F 67% |
| 50 | 3.82 to 4.04 | 0.97 | 0.16 | 0.968 | F 68% |
| 51 | 3.96 to 4.14 | 1.03 | 0.21 | 0.966 | F 68% |
| 52 | 4.02 to 4.20 | 1.05 | 0.20 | 0.965 | F 68% |
| 53 | 4.06 to 4.28 | 1.10 | 0.19 | 0.964 | F 67% |
| 54 | 4.15 to 4.33 | 1.12 | 0.17 | 0.963 | F 68% |
| 55 | 4.24 to 4.40 | 1.10 | 0.15 | 0.961 | F 69% |
| 56 | 4.30 to 4.58 | 1.10 | 0.14 | 0.959 | F 73% |
| 57 | 4.41 to 4.63 | 1.13 | 0.19 | 0.958 | F 76% |
| 58 | 4.48 to 4.77 | 0.99 | 0.16 | 0.956 | F 78% |
| 59 | 4.59 to 4.84 | 0.92 | 0.12 | 0.954 | F 78% |
| 60 | 4.70 to 4.91 | 0.84 | 0.10 | 0.952 | F 81% |
| 61 | 4.81 to 4.99 | 0.86 | 0.16 | 0.950 | F 80% |
| 62 | 4.89 to 5.10 | 0.80 | 0.12 | 0.948 | F 79% |
| 63 | 4.98 to 5.20 | 0.79 | 0.13 | 0.946 | F 78% |
| 64 | 5.09 to 5.28 | 0.80 | 0.13 | 0.945 | F 78% |
| 65 | 5.17 to 5.43 | 0.78 | 0.14 | 0.943 | F 80% |
| 66 | 5.29 to 5.54 | 0.83 | 0.16 | 0.940 | F 83% |
| 67 | 5.38 to 5.61 | 0.84 | 0.15 | 0.939 | F 83% |
| 68 | 5.45 to 5.69 | 0.78 | 0.15 | 0.937 | F 84% |
| 69 | 5.52 to 5.76 | 0.76 | 0.12 | 0.935 | F 85% |
| 70 | 5.58 to 5.83 | 0.76 | 0.13 | 0.934 | F 86% |
| 71 | 5.66 to 5.87 | 0.71 | 0.13 | 0.932 | F 86% |
| 72 | 5.72 to 5.93 | 0.66 | 0.10 | 0.931 | F 87% |
| 73 | 5.79 to 6.01 | 0.68 | 0.10 | 0.929 | F 84% |
| 74 | 5.86 to 6.06 | 0.72 | 0.10 | 0.927 | F 84% |
| 75 | 5.93 to 6.13 | 0.70 | 0.12 | 0.926 | F 84% |
| 76 | 6.03 to 6.22 | 0.70 | 0.12 | 0.924 | F 84% |
| 77 | 6.09 to 6.28 | 0.73 | 0.09 | 0.922 | F 83% |
| 78 | 6.14 to 6.34 | 0.76 | 0.11 | 0.921 | F 83% |
| 79 | 6.18 to 6.40 | 0.68 | 0.07 | 0.919 | F 83% |
| 80 | 6.23 to 6.49 | 0.71 | 0.09 | 0.918 | F 83% |
| 81 | 6.29 to 6.57 | 0.68 | 0.10 | 0.916 | F 84% |
| 82 | 6.40 to 6.64 | 0.65 | 0.11 | 0.914 | F 84% |
| 83 | 6.48 to 6.72 | 0.67 | 0.11 | 0.913 | F 85% |
| 84 | 6.56 to 6.78 | 0.72 | 0.09 | 0.911 | F 84% |
| 85 | 6.61 to 6.84 | 0.64 | 0.12 | 0.909 | F 84% |
| 86 | 6.67 to 6.89 | 0.62 | 0.10 | 0.907 | F 84% |
| 87 | 6.74 to 6.95 | 0.62 | 0.07 | 0.905 | F 85% |
| 88 | 6.80 to 7.02 | 0.60 | 0.07 | 0.903 | F 85% |
| 89 | 6.88 to 7.09 | 0.55 | 0.07 | 0.902 | F 84% |
| 90 | 6.98 to 7.16 | 0.55 | 0.07 | 0.900 | F 84% |
| 91 | 7.07 to 7.23 | 0.48 | 0.06 | 0.897 | F 82% |
| 92 | 7.15 to 7.32 | 0.51 | 0.08 | 0.895 | F 82% |
| 93 | 7.25 to 7.42 | 0.49 | 0.05 | 0.894 | F 81% |
| 94 | 7.30 to 7.49 | 0.45 | 0.07 | 0.891 | F 82% |
| 95 | 7.37 to 7.57 | 0.45 | 0.10 | 0.889 | F 80% |
| 96 | 7.46 to 7.63 | 0.42 | 0.08 | 0.887 | F 81% |
| 97 | 7.51 to 7.69 | 0.44 | 0.06 | 0.885 | F 82% |
| 98 | 7.64 to 7.74 | 0.41 | 0.07 | 0.883 | F 83% |
| 99 | 7.71 to 7.79 | 0.54 | 0.07 | 0.881 | F 83% |
| 100 | 7.78 to 7.92 | 0.50 | 0.07 | 0.879 | F 82% |
| 101 | 7.87 to 7.96 | 0.56 | 0.08 | 0.876 | F 82% |
| 102 | 7.93 to 8.10 | 0.57 | 0.11 | 0.873 | F 84% |
| 103 | 8.06 to 8.18 | 0.57 | 0.07 | 0.871 | F 85% |
| 104 | 8.13 to 8.28 | 0.59 | 0.08 | 0.868 | F 85% |
| 105 | 8.21 to 8.40 | 0.58 | 0.06 | 0.866 | F 84% |
| 106 | 8.26 to 8.47 | 0.55 | 0.08 | 0.864 | F 82% |
| 107 | 8.31 to 8.59 | 0.56 | 0.06 | 0.860 | F 82% |
| 108 | 8.46 to 8.65 | 0.54 | 0.10 | 0.857 | F 82% |
| 109 | 8.53 to 8.73 | 0.58 | 0.05 | 0.855 | F 81% |
| 110 | 8.66 to 8.79 | 0.66 | 0.07 | 0.852 | F 84% |
| 111 | 8.75 to 8.94 | 0.64 | 0.05 | 0.849 | F 84% |
| 112 | 8.85 to 9.06 | 0.66 | 0.06 | 0.846 | F 80% |
| 113 | 8.88 to 9.32 | 0.78 | 0.14 | 0.842 | F 78% |
| 114 | 9.03 to 9.43 | 0.76 | 0.07 | 0.838 | F 79% |
| 115 | 9.17 to 9.61 | 0.63 | 0.05 | 0.833 | F 80% |
| 116 | 9.26 to 9.81 | 0.72 | 0.09 | 0.827 | F 73% |
| 117 | 9.56 to 9.90 | 0.70 | 0.04 | 0.821 | F 74% |
| 118 | 9.73 to 9.95 | 0.67 | 0.04 | 0.816 | F 74% |
| 119 | 10.07 to 10.41 | 1.03 | 0.24 | 0.803 | F 81% |
| 120 | 10.21 to 10.59 | 0.96 | 0.15 | 0.798 | F 81% |
| 121 | 10.46 to 10.82 | 0.97 | 0.13 | 0.790 | F 85% |
| 122 | 10.58 to 11.02 | 0.85 | 0.11 | 0.785 | F 80% |
| 123 | 10.70 to 11.17 | 0.88 | 0.12 | 0.780 | F 81% |
| 124 | 10.95 to 11.34 | 0.89 | 0.13 | 0.772 | F 85% |
| 125 | 11.17 to 11.81 | 0.82 | 0.20 | 0.762 | F 84% |
| 126 | 11.54 to 12.04 | 0.67 | 0.07 | 0.749 | F 93% |
| 127 | 11.73 to 12.27 | 0.75 | 0.08 | 0.741 | F 95% |
| 128 | 12.01 to 12.42 | 0.64 | 0.10 | 0.732 | F 89% |
| 129 | 12.30 to 12.71 | 0.58 | 0.06 | 0.724 | F 86% |
| 130 | 12.57 to 12.89 | 0.53 | 0.09 | 0.716 | F 88% |
| 131 | 12.83 to 13.06 | 0.37 | 0.15 | 0.708 | F 89% |
| 132 | 12.99 to 13.49 | 0.29 | 0.20 | 0.702 | F 88% |
| 133 | 13.12 to 13.89 | 0.46 | 0.07 | 0.689 | F 88% |
| 134 | 13.67 to 14.18 | 0.35 | 0.04 | 0.673 | F 86% |
| 135 | 14.10 to 14.49 | 0.47 | 0.06 | 0.657 | F 86% |
| 136 | 14.21 to 14.67 | 0.54 | 0.07 | 0.653 | F 85% |
| 137 | 14.72 to 15.22 | 0.59 | 0.13 | 0.634 | F 82% |
| 138 | 15.05 to 15.34 | 0.39 | 0.20 | 0.625 | F 84% |
| 139 | 15.31 to 15.45 | 0.11 | 0.22 | 0.618 | F 87% |
| 140 | 15.37 to 15.59 | 0.22 | 0.13 | 0.614 | F 89% |
| 141 | 15.44 to 15.75 | 0.03 | 0.13 | 0.609 | F 89% |
| 142 | 15.65 to 15.84 | 0.05 | 0.15 | 0.605 | F 89% |
| 143 | 15.74 to 15.94 | −0.11 | 0.15 | 0.602 | F 88% |
| 144 | 15.89 to 16.08 | −0.01 | 0.08 | 0.597 | F 87% |
| 145 | 16.00 to 16.23 | 0.09 | 0.17 | 0.592 | F 87% |
| 146 | 16.13 to 16.41 | 0.00 | 0.12 | 0.586 | F 87% |
| 147 | 16.25 to 16.53 | −0.11 | 0.10 | 0.581 | F 87% |
| 148 | 16.40 to 16.75 | −0.13 | 0.11 | 0.575 | F 87% |
| 149 | 16.63 to 16.85 | −0.17 | 0.10 | 0.569 | F 86% |
| 150 | 16.78 to 17.01 | −0.24 | 0.03 | 0.562 | F 87% |
| 151 | 16.93 to 17.11 | −0.26 | 0.04 | 0.557 | F 86% |
| 152 | 17.06 to 17.20 | −0.25 | 0.06 | 0.554 | F 87% |
| 153 | 17.14 to 17.31 | −0.27 | 0.04 | 0.550 | F 86% |
| 154 | 17.32 to 17.46 | −0.24 | 0.03 | 0.545 | F 86% |
| 155 | 17.44 to 17.88 | 0.11 | 0.11 | 0.534 | F 90% |
| 156 | 17.64 to 17.99 | −0.01 | 0.08 | 0.529 | F 88% |
| 157 | 17.89 to 18.45 | −0.14 | 0.04 | 0.515 | F 87% |
| 158 | 18.09 to 18.57 | −0.08 | 0.03 | 0.511 | F 87% |
| 159 | 18.15 to 18.67 | −0.07 | 0.04 | 0.507 | F 86% |
| 160 | 18.27 to 18.77 | −0.06 | 0.04 | 0.504 | F 86% |
| 161 | 18.40 to 18.80 | −0.06 | 0.04 | 0.501 | F 86% |
| 162 | 18.51 to 19.00 | −0.05 | 0.03 | 0.497 | F 86% |
| 163 | 18.62 to 19.08 | −0.04 | 0.03 | 0.492 | F 86% |
| 164 | 18.70 to 19.17 | 0.00 | 0.04 | 0.488 | F 87% |
| 165 | 18.84 to 19.25 | 0.00 | 0.03 | 0.485 | F 86% |
| 166 | 18.95 to 19.37 | 0.01 | 0.05 | 0.480 | F 86% |
| 167 | 19.46 to 19.81 | 0.36 | 0.04 | 0.466 | F 93% |
| 168 | 19.59 to 20.08 | 0.35 | 0.06 | 0.462 | F 91% |

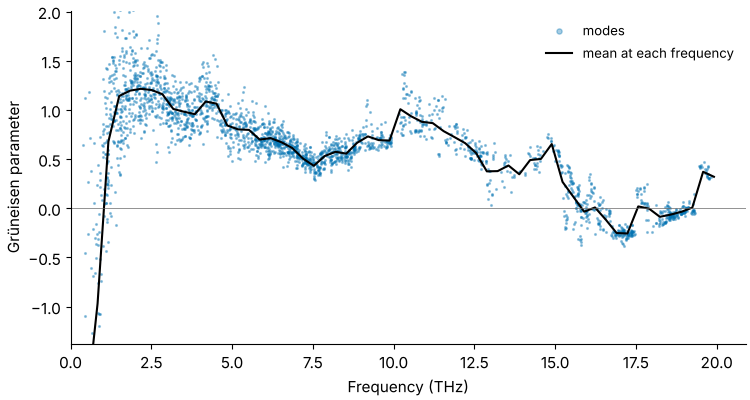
The volume Grüneisen parameters of 2,500 modes of S114 picked at random from the mesh, of which 31 lie outside the plot. A positive one softens as the crystal swells. Modes with a negative one hold 10.2% of the heat capacity at 300 K.

#### Expansion to first order

Warming at a fixed cell builds up a thermal pressure, positive in compression, whose slope with temperature is Σ c·γᵢ/V over the modes, where c is a mode's heat capacity. Letting the cell yield turns that into α = S·Σ c·γ/V. At 300 K, Cv = 2.5290 k per atom and V = 15.640 Å³ per atom, so Cv/V = 2.2325 MPa/K.

| Direction | γ, weighted by heat capacity | Thermal pressure's slope (MPa/K) | α (10⁻⁶/K) |
| --- | --- | --- | --- |
| xx | 0.700 | 1.562 | 30.18 |
| yy | 0.615 | 1.374 | 49.76 |
| zz | 0.683 | 1.525 | −5.84 |
| yz | 0.114 | 0.254 | 70.63 |
| xz | 0.010 | 0.022 | 10.56 |
| xy | −0.056 | −0.126 | −23.95 |

The first three add up to a volume coefficient of 74.1×10⁻⁶/K, and the shears are engineering strains. The tensor's principal values are −24.8, 30.1, 68.8×10⁻⁶/K. Zero-point motion alone swells the static cell by 0.93% in volume. The heat capacity at constant pressure adds T·V·α·C·α, which is 0.0434 k per atom at 300 K.

| T (K) | γ = αBV/Cv | α along a (10⁻⁶/K) | along b | along c | α volume | Volume over the static one (%) | Cp (J/(K mol of atoms)) |
| --- | --- | --- | --- | --- | --- | --- | --- |
| 30 | 1.005 | 9.31 | 11.73 | 6.14 | 15.90 | 0.945 | 3.231 |
| 40 | 1.023 | 12.76 | 15.47 | 8.23 | 23.41 | 0.965 | 4.675 |
| 50 | 1.012 | 15.47 | 18.87 | 9.92 | 29.94 | 0.992 | 6.048 |
| 75 | 0.958 | 20.24 | 26.18 | 12.89 | 42.80 | 1.083 | 9.153 |
| 100 | 0.908 | 23.32 | 31.69 | 14.83 | 51.94 | 1.203 | 11.733 |
| 125 | 0.867 | 25.39 | 35.63 | 16.20 | 58.42 | 1.341 | 13.849 |
| 150 | 0.832 | 26.83 | 38.43 | 17.18 | 63.05 | 1.493 | 15.597 |
| 200 | 0.778 | 28.60 | 41.92 | 18.41 | 68.86 | 1.824 | 18.255 |
| 250 | 0.743 | 29.59 | 43.86 | 19.09 | 72.13 | 2.178 | 20.097 |
| 300 | 0.719 | 30.19 | 45.04 | 19.49 | 74.10 | 2.544 | 21.388 |
| 350 | 0.703 | 30.58 | 45.79 | 19.74 | 75.38 | 2.917 | 22.316 |
| 400 | 0.691 | 30.84 | 46.29 | 19.91 | 76.24 | 3.297 | 23.003 |
| 450 | 0.683 | 31.03 | 46.65 | 20.03 | 76.84 | 3.679 | 23.526 |

Under 30 K the mesh is too coarse for the few modes that count. By 500 K the strain from warming has passed 1.7% in the mean or 3% in one direction, and a theory of first order gives no value.

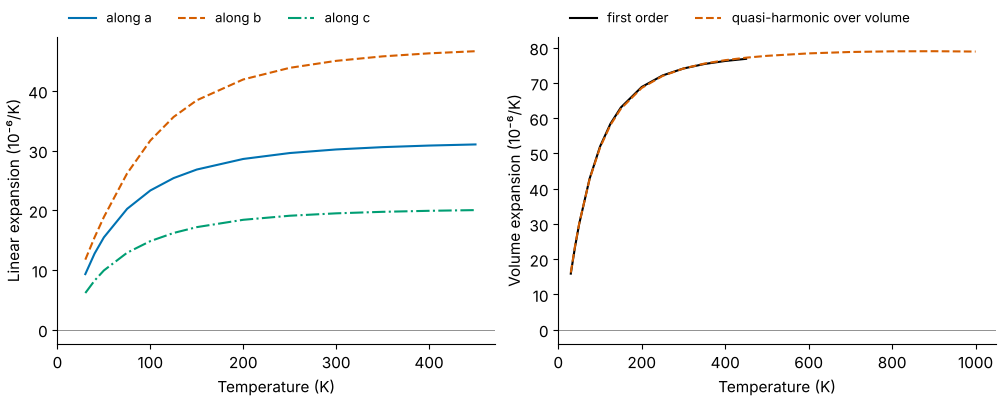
The coefficients of thermal expansion of S114, along the conventional cell's axes to first order (left) and of its volume (right). The first-order curves end before the strain from warming passes 1.7% in the mean or 3% in one direction. The quasi-harmonic curve ends where its least free energy leaves the volumes in the fit, or at 1,000 K.

#### The quasi-harmonic approximation over volume

At each of these volumes the cell's shape and the atoms were relaxed in the static potential, and the phonons were calculated again. Energies are in meV per atom, the static one being measured from the static minimum.

| Change (%) | Volume (Å³/atom) | Static energy | Static pressure (GPa) | Lowest mode (THz) | Mean (THz) | Phonons' free energy at 0 K | 300 K | 600 K | 900 K | In the fit |
| --- | --- | --- | --- | --- | --- | --- | --- | --- | --- | --- |
| −3.5 | 15.092 | 1.38 | 0.834 | 0.47i | 8.116 | 50.35 | 5.53 | −107.72 | −259.15 | yes |
| −2.0 | 15.327 | 0.44 | 0.458 | 0.46i | 8.065 | 50.03 | 4.68 | −109.33 | −261.53 | yes |
| −1.0 | 15.483 | 0.11 | 0.223 | 0.46i | 8.031 | 49.82 | 4.10 | −110.44 | −263.19 | yes |
| 0.0 | 15.640 | 0.00 | 0.000 | 0.46i | 7.998 | 49.62 | 3.53 | −111.53 | −264.81 | yes |
| 1.0 | 15.796 | 0.10 | −0.211 | 0.46i | 7.966 | 49.42 | 2.99 | −112.54 | −266.29 | yes |
| 2.0 | 15.953 | 0.41 | −0.417 | 0.46i | 7.937 | 49.24 | 2.52 | −113.43 | −267.61 | yes |
| 3.5 | 16.187 | 1.24 | −0.717 | 0.46i | 7.893 | 48.97 | 1.76 | −114.89 | −269.79 | yes |
| 5.0 | 16.422 | 2.50 | −0.999 | 0.46i | 7.849 | 48.69 | 0.96 | −116.41 | −272.05 | yes |
| 7.0 | 16.735 | 4.76 | −1.320 | 0.46i | 7.796 | 48.36 | −0.01 | −118.28 | −274.83 | yes |
| 9.5 | 17.126 | 8.42 | −1.663 | 0.46i | 7.735 | 47.98 | −1.19 | −120.53 | −278.17 | yes |

Modes that are imaginary or under 0.1 THz are left out of the sums, and take their entropy with them. So the fit uses the longest run of volumes round the static one in which a real lowest mode keeps a third of its frequency, the share that is left out changes by under 0.05%, the cell relaxed, and the results lie on smooth curves.

The static energy is fitted by a third-order Birch–Murnaghan curve, which gives the calculated pressures within 0.03 GPa, and the phonons' free energy by a parabola, which misses it at 300 K by at most 0.039 meV per atom. Their sum F is least at the equilibrium volume. There B = V·∂²F/∂V², α = (∂s/∂V)/B with s the entropy, and Cp = Cv + T·V·B·α².

| T (K) | Volume (Å³/atom) | B (GPa) | α volume (10⁻⁶/K) | The same to first order | Cp (J/(K mol of atoms)) |
| --- | --- | --- | --- | --- | --- |
| 0 | 15.7822 | 21.9 | 0.0 | 0.0 | 0.000 |
| 50 | 15.7919 | 21.9 | 30.0 | 29.9 | 6.101 |
| 75 | 15.8066 | 21.8 | 42.7 | 42.8 | 9.212 |
| 100 | 15.8254 | 21.7 | 51.7 | 51.9 | 11.794 |
| 125 | 15.8473 | 21.6 | 58.1 | 58.4 | 13.907 |
| 150 | 15.8712 | 21.5 | 62.7 | 63.0 | 15.650 |
| 200 | 15.9235 | 21.4 | 68.6 | 68.9 | 18.297 |
| 250 | 15.9799 | 21.2 | 72.0 | 72.1 | 20.127 |
| 300 | 16.0384 | 21.0 | 74.1 | 74.1 | 21.409 |
| 350 | 16.0984 | 20.8 | 75.5 | 75.4 | 22.327 |
| 400 | 16.1599 | 20.7 | 76.5 | 76.2 | 23.005 |
| 450 | 16.2219 | 20.5 | 77.2 | 76.8 | 23.521 |
| 500 | 16.2849 | 20.3 | 77.7 | none | 23.924 |
| 600 | 16.4125 | 20.0 | 78.4 | none | 24.515 |
| 700 | 16.5421 | 19.7 | 78.8 | none | 24.931 |
| 800 | 16.6727 | 19.5 | 79.0 | none | 25.247 |
| 900 | 16.8054 | 19.2 | 79.0 | none | 25.500 |
| 1000 | 16.9386 | 19.0 | 78.9 | none | 25.711 |

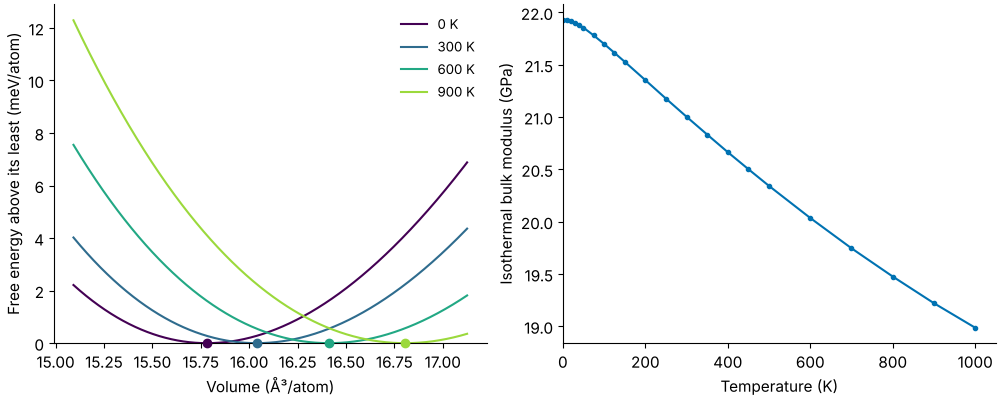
The fitted quasi-harmonic free energy of S114 against volume, each curve measured from its own lowest value, with a dot on each minimum that lies inside the range (left). The bulk modulus is the curvature at the minimum (right).

#### Error bars

The first-order calculation was repeated with a supercell of 1288 atoms, a mesh of 10×4×2 and strains of ±1.0%. Its lowest mode is 0.39i THz. At 300 K the two runs give the following.

| Run | α along a (10⁻⁶/K) | along b | along c | α volume | γ = αBV/Cv | Static B (GPa) | Cp (J/(K mol of atoms)) | Entropy (J/(K mol of atoms)) |
| --- | --- | --- | --- | --- | --- | --- | --- | --- |
| Main | 30.19 | 45.04 | 19.49 | 74.10 | 0.72 | 21.66 | 21.39 | 28.41 |
| Repeated | 31.68 | 39.43 | 19.92 | 72.01 | 0.70 | 21.77 | 21.37 | 28.43 |

The fit over volume was repeated without an outer volume.

| Fit | B (GPa) | α volume (10⁻⁶/K) |
| --- | --- | --- |
| All volumes | 21.00 | 74.10 |
| Without the smallest | 21.02 | 73.81 |
| Without the largest | 21.25 | 73.07 |

| Value | Source | Arithmetic | Change |
| --- | --- | --- | --- |
| Volume expansion, first order (10⁻⁶/K) | supercell, mesh and strain | 72.01 − 74.10 | −2.09 |
| Volume expansion, first order (10⁻⁶/K) | the two theories | 74.10 − 74.10 | 0.00 |
| Volume expansion, quasi-harmonic over volume (10⁻⁶/K) | the two theories | 74.10 − 74.10 | 0.00 |
| Volume expansion, quasi-harmonic over volume (10⁻⁶/K) | the fit's range | 73.07 − 74.10 | −1.03 |
| Grüneisen parameter, αBV/Cv | supercell, mesh and strain | 0.70 − 0.72 | −0.02 |
| Grüneisen parameter, αBV/Cv | the two theories | 0.00 × 0.0097, which is BV/Cv in 10⁶ K | 0.00 |
| Cp (J/(K mol of atoms)) | supercell, mesh and strain | 21.37 − 21.39 | −0.02 |
| Cp (J/(K mol of atoms)) | the expansion's bar | 2 × 2.09/123.74 × 0.36, which is Cp − Cv; 123.74 is the sum of the principal expansions without their signs | 0.01 |
| Vibrational entropy (J/(K mol of atoms)) | supercell, mesh and strain | 28.43 − 28.41 | 0.02 |
| Static bulk modulus (GPa) | supercell, mesh and strain | 21.77 − 21.66 | 0.11 |
| Bulk modulus, quasi-harmonic over volume (GPa) | the fit's range | 21.25 − 21.00 | 0.25 |

A value's bar is the root of the sum of the squares of its changes, and at least one in the last place that is printed.

### The polymorph's values

| At 300 K | Value | Error bar | The bar covers |
| --- | --- | --- | --- |
| Volume expansion, first order (10⁻⁶/K) | 74.1 | ±2.1 | supercell, mesh and strain; the two theories |
| Volume expansion, quasi-harmonic over volume (10⁻⁶/K) | 74.1 | ±1.0 | the two theories; the fit's range |
| Grüneisen parameter, αBV/Cv | 0.72 | ±0.02 | supercell, mesh and strain; the two theories |
| Cp (J/(K mol of atoms)) | 21.39 | ±0.02 | supercell, mesh and strain; the expansion's bar |
| Vibrational entropy (J/(K mol of atoms)) | 28.41 | ±0.02 | supercell, mesh and strain |
| Static bulk modulus (GPa) | 21.7 | ±0.1 | supercell, mesh and strain |
| Bulk modulus, quasi-harmonic over volume (GPa) | 21.0 | ±0.2 | the fit's range |
| Cp (J/(g K)) | 0.522 | ±0.001 | supercell, mesh and strain; the expansion's bar |
| Debye temperature of the hot limit, from the mean square frequency (K) | 603 | not calculated | nothing |

The linear expansion of S114 at 300 K, to first order and in 10⁻⁶/K, is:

| Run | Along a | Along b | Along c | Least principal value | Middle | Greatest |
| --- | --- | --- | --- | --- | --- | --- |
| Main | 30.2 | 45.0 | 19.5 | −24.8 | 30.1 | 68.8 |
| Repeated with other settings | 31.7 | 39.4 | 19.9 | −23.5 | 32.8 | 62.7 |

As a test, six supercells were drawn from the harmonic phonons' own distribution of displacements, with zero-point motion. This is the rms force that the harmonic constants miss in them, as a share of the whole, at the first of 100, 300 and 600 K where it passes 40%. The test's supercell is smaller than the phonons', and has harmonic constants of its own. A large share need not shift an element's mean frequency much.

| T (K) | All atoms of S114 | F | Ga | Sb |
| --- | --- | --- | --- | --- |
| 300 | 43% | 42% | 28% | 49% |

No bar covers anharmonicity beyond the quasi-harmonic level or the functional's error. With the force constants interpolated between the supercell's own wave vectors, S114 has imaginary modes down to 0.47i THz, which are left out of any sum that meets them. At q = (0, −1/12, −1/3) in the conventional cell's reciprocal axes, interpolation gives 0.47i THz, and a supercell that holds that wave vector gives 0.20 THz. So that mode is an artefact of the interpolation. False softness tends to overstate the atoms' thermal motion, and makes other values that hang on the lowest modes less sure. In S114 43% of the rms force at 300 K isn't harmonic, so its values at that temperature and above are rough. No separate long-range electric term is added to the phonons, so the splitting of longitudinal from transverse optical modes is missing at Γ and rough near it. Values above room temperature assume that the phase survives.

## Thermal conductivity of the lattice of polymorph S114

The phonons here are calculated in the learned interatomic potential that was used for the structure search.

Phonons carry heat in two ways. Each mode travels as a particle until it is scattered, which gives κ = Σ c·v·v·τ/V from its heat capacity c, group velocity v and lifetime τ. Where branches lie closer together than their widths, heat also passes between them like a wave. That second part, the coherence, comes from the terms of the Green–Kubo formula that join two different branches at one wave vector, each weighted by a Lorentzian of their difference in frequency with the sum of their widths. It is negligible in simple crystals, but its share grows with temperature, and it can dominate in large or soft cells. Both need the modes' widths, and so the cubic part of the energy.

### Polymorph S114

The structure (56 atoms in the primitive cell) is at rest in the potential, and its harmonic constants come from a supercell of 2408 atoms.

#### How anharmonic it is

Six supercells were drawn at each temperature from the harmonic phonons' own distribution of displacements, with zero-point motion and without modes under 0.3 THz. The measure is the rms of the force that the harmonic constants miss, over the rms of the whole force. The test's supercell is smaller than the phonons', and has harmonic constants of its own. Perturbation theory is taken here to be rough where that passes 0.4.

| T (K) | All atoms | F | Ga | Sb |
| --- | --- | --- | --- | --- |
| 100 | 0.243 | 0.235 | 0.220 | 0.264 |
| 300 | 0.430 | 0.424 | 0.282 | 0.485 |
| 600 | 0.525 | 0.537 | 0.404 | 0.544 |

#### Third-order force constants

Each atom of the primitive cell was moved by ±0.03 Å along each axis, together with each atom within 5.54 Å of it, in a supercell of 168 atoms. That took 95,976 supercells. From the force F on a third atom, Φ = −[F(+,+) − F(+,−) − F(−,+) + F(−,−)]/(4h²), where h is the step. The constants were kept for the 64,434 ordered sets of three atoms, the first in the primitive cell, that all lie within that range of one another. They should not depend on the order of the three, and averaging over the orders changed them by 0.66%. They should also sum to zero over any one atom, since moving the whole crystal costs nothing. The cut-off breaks that rule slightly, and restoring it changed them by 0.87%.

#### Widths

A mode decays into two others, or merges with one, at a rate given by the golden rule, and its width is that rate over 2π. The sum runs over a mesh of 108 wave vectors, of which 55 are distinct, with tetrahedra for the conservation of energy. Natural isotopes add a width that doesn't depend on temperature. Widths here are full widths in THz, and a lifetime is τ = 1/(2π × width). These are the optical modes at Γ. The rule fails for a mode that is wider than its frequency, and overstates the isotopes' width in a flat branch. No separate long-range electric term is added to the phonons, so the splitting of longitudinal from transverse optical modes is missing at Γ and rough near it.

| Mode | THz | Width at 100 K | 300 K | 600 K | From isotopes | Lifetime at 300 K (ps) |
| --- | --- | --- | --- | --- | --- | --- |
| 4 | 0.56 | 0.0613 | 0.1930 | 0.3884 | 0.0000 | 0.824 |
| 5 | 0.69 | 0.0329 | 0.1055 | 0.2130 | 0.0000 | 1.51 |
| 6 | 0.76 | 0.0885 | 0.2816 | 0.5671 | 0.0000 | 0.565 |
| 7 | 0.92 | 0.0631 | 0.1998 | 0.4023 | 0.0000 | 0.796 |
| 8 | 0.97 | 0.0839 | 0.2668 | 0.5377 | 0.0000 | 0.596 |
| 9 | 1.09 | 0.0488 | 0.1564 | 0.3155 | 0.0000 | 1.02 |
| 10 | 1.13 | 0.0517 | 0.1683 | 0.3400 | 0.0000 | 0.946 |
| 11 | 1.17 | 0.0657 | 0.2098 | 0.4230 | 0.0000 | 0.758 |
| 12 | 1.21 | 0.0723 | 0.2318 | 0.4674 | 0.0000 | 0.686 |
| 13 | 1.34 | 0.0835 | 0.2645 | 0.5329 | 0.0000 | 0.602 |
| 14 | 1.44 | 0.0845 | 0.2706 | 0.5453 | 0.0000 | 0.588 |
| 15 | 1.49 | 0.0690 | 0.2174 | 0.4376 | 0.0000 | 0.732 |
| 16 | 1.55 | 0.0663 | 0.2120 | 0.4279 | 0.0000 | 0.751 |
| 17 | 1.59 | 0.0565 | 0.1809 | 0.3652 | 0.0000 | 0.879 |
| 18 | 1.63 | 0.0999 | 0.3137 | 0.6317 | 0.0000 | 0.507 |
| 19 | 1.75 | 0.0588 | 0.1881 | 0.3797 | 0.0001 | 0.846 |
| 20 | 1.75 | 0.0910 | 0.2874 | 0.5789 | 0.0000 | 0.554 |
| 21 | 1.81 | 0.1036 | 0.3252 | 0.6544 | 0.0001 | 0.489 |
| 22 | 1.89 | 0.0785 | 0.2508 | 0.5060 | 0.0001 | 0.634 |
| 23 | 1.99 | 0.0765 | 0.2503 | 0.5067 | 0.0001 | 0.636 |
| 24 | 2.02 | 0.0964 | 0.3058 | 0.6163 | 0.0001 | 0.520 |
| 25 | 2.15 | 0.0736 | 0.2391 | 0.4833 | 0.0001 | 0.665 |
| 26 | 2.19 | 0.0902 | 0.2879 | 0.5807 | 0.0001 | 0.553 |
| 27 | 2.23 | 0.1055 | 0.3400 | 0.6868 | 0.0001 | 0.468 |
| 28 | 2.29 | 0.0898 | 0.2887 | 0.5834 | 0.0001 | 0.551 |
| 29 | 2.33 | 0.0889 | 0.2817 | 0.5677 | 0.0001 | 0.565 |
| 30 | 2.46 | 0.1002 | 0.3231 | 0.6528 | 0.0001 | 0.492 |
| 31 | 2.56 | 0.1169 | 0.3717 | 0.7500 | 0.0001 | 0.428 |
| 32 | 2.61 | 0.1512 | 0.4815 | 0.9712 | 0.0001 | 0.330 |
| 33 | 2.63 | 0.1125 | 0.3565 | 0.7190 | 0.0001 | 0.446 |
| 34 | 2.78 | 0.0921 | 0.2992 | 0.6057 | 0.0001 | 0.532 |
| 35 | 2.80 | 0.1125 | 0.3574 | 0.7212 | 0.0001 | 0.445 |
| 36 | 2.93 | 0.0874 | 0.2829 | 0.5724 | 0.0000 | 0.563 |
| 37 | 3.02 | 0.1117 | 0.3549 | 0.7163 | 0.0001 | 0.448 |
| 38 | 3.07 | 0.1295 | 0.4154 | 0.8394 | 0.0001 | 0.383 |
| 39 | 3.09 | 0.1420 | 0.4521 | 0.9125 | 0.0001 | 0.352 |
| 40 | 3.17 | 0.1088 | 0.3483 | 0.7039 | 0.0001 | 0.457 |
| 41 | 3.19 | 0.1207 | 0.3822 | 0.7715 | 0.0000 | 0.416 |
| 42 | 3.29 | 0.1208 | 0.3813 | 0.7698 | 0.0001 | 0.417 |
| 43 | 3.31 | 0.1124 | 0.3702 | 0.7505 | 0.0001 | 0.430 |
| 44 | 3.46 | 0.1296 | 0.4034 | 0.8123 | 0.0001 | 0.394 |
| 45 | 3.53 | 0.1356 | 0.4302 | 0.8689 | 0.0001 | 0.370 |
| 46 | 3.61 | 0.1304 | 0.4247 | 0.8616 | 0.0001 | 0.375 |
| 47 | 3.66 | 0.1381 | 0.4310 | 0.8689 | 0.0001 | 0.369 |
| 48 | 3.76 | 0.2006 | 0.6200 | 1.2486 | 0.0001 | 0.257 |
| 49 | 3.88 | 0.1386 | 0.4428 | 0.8956 | 0.0001 | 0.359 |
| 50 | 3.91 | 0.1594 | 0.4941 | 0.9947 | 0.0002 | 0.322 |
| 51 | 3.98 | 0.1610 | 0.5178 | 1.0495 | 0.0001 | 0.307 |
| 52 | 4.07 | 0.1762 | 0.5577 | 1.1279 | 0.0002 | 0.285 |
| 53 | 4.11 | 0.2044 | 0.6346 | 1.2801 | 0.0002 | 0.251 |
| 54 | 4.14 | 0.1477 | 0.4587 | 0.9249 | 0.0003 | 0.347 |
| 55 | 4.30 | 0.1337 | 0.4349 | 0.8837 | 0.0002 | 0.366 |
| 56 | 4.40 | 0.1169 | 0.3850 | 0.7832 | 0.0000 | 0.413 |
| 57 | 4.42 | 0.1781 | 0.5639 | 1.1398 | 0.0000 | 0.282 |
| 58 | 4.45 | 0.1634 | 0.5182 | 1.0481 | 0.0001 | 0.307 |
| 59 | 4.68 | 0.1140 | 0.3762 | 0.7650 | 0.0000 | 0.423 |
| 60 | 4.82 | 0.1854 | 0.5934 | 1.2015 | 0.0001 | 0.268 |
| 61 | 4.92 | 0.1548 | 0.4886 | 0.9879 | 0.0000 | 0.326 |
| 62 | 5.05 | 0.1682 | 0.5525 | 1.1270 | 0.0001 | 0.288 |
| 63 | 5.10 | 0.1441 | 0.4669 | 0.9474 | 0.0001 | 0.341 |
| 64 | 5.18 | 0.1469 | 0.4787 | 0.9759 | 0.0004 | 0.332 |
| 65 | 5.27 | 0.1537 | 0.5162 | 1.0574 | 0.0002 | 0.308 |
| 66 | 5.36 | 0.1410 | 0.4599 | 0.9369 | 0.0001 | 0.346 |
| 67 | 5.42 | 0.1439 | 0.4620 | 0.9380 | 0.0001 | 0.344 |
| 68 | 5.59 | 0.1300 | 0.4192 | 0.8524 | 0.0001 | 0.380 |
| 69 | 5.67 | 0.1326 | 0.4380 | 0.8950 | 0.0001 | 0.363 |
| 70 | 5.76 | 0.1224 | 0.3936 | 0.8006 | 0.0001 | 0.404 |
| 71 | 5.82 | 0.1480 | 0.4707 | 0.9540 | 0.0001 | 0.338 |
| 72 | 5.88 | 0.1206 | 0.4068 | 0.8344 | 0.0002 | 0.391 |
| 73 | 5.90 | 0.2197 | 0.6633 | 1.3330 | 0.0001 | 0.240 |
| 74 | 6.01 | 0.1437 | 0.4783 | 0.9784 | 0.0001 | 0.333 |
| 75 | 6.06 | 0.1197 | 0.3911 | 0.7970 | 0.0001 | 0.407 |
| 76 | 6.11 | 0.0905 | 0.3023 | 0.6176 | 0.0002 | 0.526 |
| 77 | 6.17 | 0.0832 | 0.2870 | 0.5919 | 0.0001 | 0.554 |
| 78 | 6.30 | 0.1265 | 0.4022 | 0.8164 | 0.0004 | 0.395 |
| 79 | 6.33 | 0.1373 | 0.4469 | 0.9120 | 0.0001 | 0.356 |
| 80 | 6.43 | 0.1129 | 0.3622 | 0.7373 | 0.0004 | 0.439 |
| 81 | 6.49 | 0.1480 | 0.4527 | 0.9133 | 0.0001 | 0.351 |
| 82 | 6.54 | 0.1318 | 0.4088 | 0.8278 | 0.0009 | 0.388 |
| 83 | 6.60 | 0.1169 | 0.3700 | 0.7514 | 0.0001 | 0.430 |
| 84 | 6.64 | 0.1212 | 0.3787 | 0.7676 | 0.0001 | 0.420 |
| 85 | 6.77 | 0.1290 | 0.4129 | 0.8423 | 0.0001 | 0.385 |
| 86 | 6.87 | 0.1745 | 0.5238 | 1.0535 | 0.0001 | 0.304 |
| 87 | 6.88 | 0.1448 | 0.4388 | 0.8860 | 0.0001 | 0.363 |
| 88 | 6.97 | 0.1174 | 0.3510 | 0.7065 | 0.0002 | 0.453 |
| 89 | 7.00 | 0.0907 | 0.2857 | 0.5810 | 0.0001 | 0.557 |
| 90 | 7.08 | 0.1417 | 0.4387 | 0.8878 | 0.0001 | 0.363 |
| 91 | 7.11 | 0.1366 | 0.4165 | 0.8417 | 0.0003 | 0.382 |
| 92 | 7.12 | 0.1241 | 0.3759 | 0.7588 | 0.0002 | 0.423 |
| 93 | 7.23 | 0.0919 | 0.2854 | 0.5791 | 0.0001 | 0.558 |
| 94 | 7.45 | 0.1341 | 0.4198 | 0.8517 | 0.0005 | 0.379 |
| 95 | 7.51 | 0.1399 | 0.4250 | 0.8590 | 0.0002 | 0.374 |
| 96 | 7.57 | 0.1124 | 0.3356 | 0.6764 | 0.0001 | 0.474 |
| 97 | 7.59 | 0.1013 | 0.2992 | 0.6020 | 0.0005 | 0.531 |
| 98 | 7.66 | 0.1159 | 0.3548 | 0.7181 | 0.0006 | 0.448 |
| 99 | 7.73 | 0.1182 | 0.3599 | 0.7285 | 0.0002 | 0.442 |
| 100 | 7.85 | 0.1535 | 0.4615 | 0.9316 | 0.0002 | 0.345 |
| 101 | 7.91 | 0.1164 | 0.3513 | 0.7106 | 0.0008 | 0.452 |
| 102 | 8.03 | 0.1313 | 0.3815 | 0.7676 | 0.0002 | 0.417 |
| 103 | 8.10 | 0.1191 | 0.3454 | 0.6936 | 0.0003 | 0.460 |
| 104 | 8.15 | 0.1619 | 0.4700 | 0.9426 | 0.0001 | 0.339 |
| 105 | 8.25 | 0.1492 | 0.4391 | 0.8850 | 0.0004 | 0.362 |
| 106 | 8.28 | 0.1860 | 0.5398 | 1.0831 | 0.0002 | 0.295 |
| 107 | 8.45 | 0.1491 | 0.4307 | 0.8654 | 0.0001 | 0.369 |
| 108 | 8.64 | 0.1665 | 0.4890 | 0.9853 | 0.0004 | 0.325 |
| 109 | 8.68 | 0.1588 | 0.4592 | 0.9235 | 0.0005 | 0.346 |
| 110 | 8.76 | 0.1761 | 0.5172 | 1.0441 | 0.0007 | 0.307 |
| 111 | 8.87 | 0.2000 | 0.5903 | 1.1914 | 0.0004 | 0.269 |
| 112 | 8.95 | 0.1816 | 0.5666 | 1.1558 | 0.0005 | 0.281 |
| 113 | 9.12 | 0.1876 | 0.5388 | 1.0845 | 0.0011 | 0.295 |
| 114 | 9.31 | 0.1929 | 0.5586 | 1.1280 | 0.0007 | 0.285 |
| 115 | 9.46 | 0.2002 | 0.5659 | 1.1382 | 0.0005 | 0.281 |
| 116 | 9.63 | 0.1970 | 0.5597 | 1.1251 | 0.0008 | 0.284 |
| 117 | 9.91 | 0.2025 | 0.6024 | 1.2238 | 0.0027 | 0.263 |
| 118 | 9.96 | 0.1771 | 0.5071 | 1.0218 | 0.0000 | 0.314 |
| 119 | 10.16 | 0.2219 | 0.6250 | 1.2566 | 0.0009 | 0.254 |
| 120 | 10.20 | 0.1670 | 0.4607 | 0.9227 | 0.0010 | 0.345 |
| 121 | 10.58 | 0.1685 | 0.4422 | 0.8795 | 0.0004 | 0.360 |
| 122 | 10.60 | 0.2328 | 0.6145 | 1.2224 | 0.0007 | 0.259 |
| 123 | 11.13 | 0.3288 | 0.8556 | 1.6994 | 0.0002 | 0.186 |
| 124 | 11.30 | 0.3509 | 0.9129 | 1.8159 | 0.0001 | 0.174 |
| 125 | 11.39 | 0.4137 | 1.0362 | 2.0452 | 0.0000 | 0.154 |
| 126 | 11.62 | 0.2296 | 0.6453 | 1.3024 | 0.0000 | 0.247 |
| 127 | 11.86 | 0.2664 | 0.7293 | 1.4657 | 0.0000 | 0.218 |
| 128 | 11.96 | 0.2697 | 0.7213 | 1.4399 | 0.0000 | 0.221 |
| 129 | 12.45 | 0.2208 | 0.5730 | 1.1395 | 0.0012 | 0.277 |
| 130 | 12.65 | 0.2203 | 0.5893 | 1.1777 | 0.0004 | 0.270 |
| 131 | 12.98 | 0.2315 | 0.6062 | 1.2081 | 0.0003 | 0.262 |
| 132 | 13.03 | 0.2392 | 0.6111 | 1.2113 | 0.0007 | 0.260 |
| 133 | 13.16 | 0.2949 | 0.7166 | 1.4073 | 0.0001 | 0.222 |
| 134 | 14.06 | 0.2660 | 0.6267 | 1.2227 | 0.0003 | 0.254 |
| 135 | 14.38 | 0.3353 | 0.7695 | 1.4934 | 0.0026 | 0.206 |
| 136 | 14.49 | 0.3039 | 0.7108 | 1.3835 | 0.0013 | 0.224 |
| 137 | 15.13 | 0.3188 | 0.6917 | 1.3268 | 0.0029 | 0.229 |
| 138 | 15.31 | 0.2152 | 0.5281 | 1.0336 | 0.0007 | 0.301 |
| 139 | 15.34 | 0.2645 | 0.5919 | 1.1417 | 0.0007 | 0.269 |
| 140 | 15.49 | 0.2424 | 0.5802 | 1.1346 | 0.0008 | 0.274 |
| 141 | 15.58 | 0.2873 | 0.6748 | 1.3134 | 0.0001 | 0.236 |
| 142 | 15.72 | 0.2273 | 0.4837 | 0.9222 | 0.0015 | 0.328 |
| 143 | 15.81 | 0.2529 | 0.5765 | 1.1133 | 0.0007 | 0.276 |
| 144 | 15.90 | 0.2180 | 0.4747 | 0.9083 | 0.0006 | 0.335 |
| 145 | 16.02 | 0.2742 | 0.6042 | 1.1632 | 0.0002 | 0.263 |
| 146 | 16.35 | 0.2058 | 0.4773 | 0.9239 | 0.0011 | 0.333 |
| 147 | 16.38 | 0.1535 | 0.3626 | 0.7049 | 0.0002 | 0.439 |
| 148 | 16.53 | 0.1320 | 0.3201 | 0.6248 | 0.0001 | 0.497 |
| 149 | 16.68 | 0.1111 | 0.2707 | 0.5289 | 0.0001 | 0.588 |
| 150 | 16.77 | 0.1297 | 0.3432 | 0.6771 | 0.0002 | 0.463 |
| 151 | 16.97 | 0.1184 | 0.3075 | 0.6053 | 0.0002 | 0.517 |
| 152 | 17.11 | 0.1029 | 0.2601 | 0.5103 | 0.0001 | 0.612 |
| 153 | 17.18 | 0.1071 | 0.2875 | 0.5694 | 0.0002 | 0.553 |
| 154 | 17.33 | 0.0770 | 0.1870 | 0.3641 | 0.0000 | 0.851 |
| 155 | 17.45 | 0.1144 | 0.2872 | 0.5612 | 0.0002 | 0.554 |
| 156 | 17.82 | 0.1666 | 0.3713 | 0.7105 | 0.0003 | 0.428 |
| 157 | 17.97 | 0.1953 | 0.4074 | 0.7703 | 0.0001 | 0.391 |
| 158 | 18.11 | 0.2186 | 0.4494 | 0.8475 | 0.0003 | 0.354 |
| 159 | 18.16 | 0.1655 | 0.3387 | 0.6377 | 0.0002 | 0.470 |
| 160 | 18.28 | 0.1745 | 0.3726 | 0.7068 | 0.0006 | 0.426 |
| 161 | 18.38 | 0.1175 | 0.2582 | 0.4920 | 0.0004 | 0.615 |
| 162 | 18.52 | 0.2543 | 0.4937 | 0.9191 | 0.0007 | 0.322 |
| 163 | 18.66 | 0.1059 | 0.2300 | 0.4372 | 0.0007 | 0.690 |
| 164 | 18.71 | 0.1353 | 0.2833 | 0.5349 | 0.0005 | 0.561 |
| 165 | 18.84 | 0.1010 | 0.2111 | 0.3982 | 0.0003 | 0.753 |
| 166 | 18.93 | 0.1440 | 0.2993 | 0.5639 | 0.0006 | 0.531 |
| 167 | 19.46 | 0.3608 | 0.6350 | 1.1552 | 0.0000 | 0.251 |
| 168 | 19.65 | 0.3670 | 0.6429 | 1.1676 | 0.0005 | 0.247 |

Over the whole mesh at 300 K, with the branches numbered by frequency and the means weighted by heat capacity:

| Branch | Mean THz | Heat capacity (kJ/(m³ K)) | Mean speed (km/s) | Mean width (THz) | Particle conductivity (mW/(m K)) |
| --- | --- | --- | --- | --- | --- |
| 1 | 0.57 | 14.6 | 1.281 | 0.2068 | 28.8 |
| 2 | 0.68 | 15.6 | 0.837 | 0.1916 | 9.6 |
| 3 | 0.78 | 15.6 | 0.670 | 0.2066 | 5.6 |
| 4 | 0.89 | 15.7 | 0.636 | 0.1865 | 3.1 |
| 5 | 0.98 | 15.7 | 0.603 | 0.1874 | 2.9 |
| 6 | 1.05 | 15.7 | 0.489 | 0.2013 | 1.4 |
| 7 | 1.13 | 15.7 | 0.464 | 0.2103 | 1.3 |
| 8 | 1.20 | 15.7 | 0.542 | 0.2094 | 1.4 |
| 9 | 1.26 | 15.7 | 0.518 | 0.2124 | 1.3 |
| 10 | 1.32 | 15.7 | 0.482 | 0.2289 | 1.0 |
| 11 | 1.38 | 15.7 | 0.529 | 0.2369 | 1.3 |
| 12 | 1.44 | 15.7 | 0.501 | 0.2373 | 1.1 |
| 13 | 1.50 | 15.7 | 0.521 | 0.2401 | 1.2 |
| 14 | 1.56 | 15.7 | 0.476 | 0.2511 | 1.0 |
| 15 | 1.62 | 15.7 | 0.497 | 0.2554 | 0.9 |
| 16 | 1.68 | 15.7 | 0.449 | 0.2549 | 0.9 |
| 17 | 1.74 | 15.7 | 0.459 | 0.2731 | 0.8 |
| 18 | 1.79 | 15.7 | 0.422 | 0.2749 | 0.7 |
| 19 | 1.85 | 15.6 | 0.398 | 0.2685 | 0.6 |
| 20 | 1.90 | 15.6 | 0.394 | 0.2696 | 0.6 |
| 21 | 1.95 | 15.6 | 0.417 | 0.2812 | 0.7 |
| 22 | 2.02 | 15.6 | 0.453 | 0.2771 | 0.8 |
| 23 | 2.07 | 15.6 | 0.371 | 0.2718 | 0.5 |
| 24 | 2.13 | 15.6 | 0.374 | 0.2870 | 0.5 |
| 25 | 2.19 | 15.6 | 0.404 | 0.2866 | 0.6 |
| 26 | 2.25 | 15.6 | 0.369 | 0.2923 | 0.5 |
| 27 | 2.32 | 15.6 | 0.460 | 0.3101 | 0.8 |
| 28 | 2.38 | 15.6 | 0.393 | 0.3020 | 0.6 |
| 29 | 2.44 | 15.6 | 0.354 | 0.3163 | 0.4 |
| 30 | 2.50 | 15.6 | 0.387 | 0.3340 | 0.5 |
| 31 | 2.57 | 15.5 | 0.314 | 0.3442 | 0.3 |
| 32 | 2.63 | 15.5 | 0.366 | 0.3509 | 0.4 |
| 33 | 2.69 | 15.5 | 0.343 | 0.3561 | 0.3 |
| 34 | 2.75 | 15.5 | 0.340 | 0.3540 | 0.3 |
| 35 | 2.82 | 15.5 | 0.401 | 0.3691 | 0.5 |
| 36 | 2.89 | 15.5 | 0.353 | 0.3973 | 0.3 |
| 37 | 2.96 | 15.5 | 0.351 | 0.3897 | 0.3 |
| 38 | 3.01 | 15.5 | 0.395 | 0.3730 | 0.4 |
| 39 | 3.08 | 15.4 | 0.394 | 0.3720 | 0.4 |
| 40 | 3.15 | 15.4 | 0.384 | 0.3961 | 0.4 |
| 41 | 3.23 | 15.4 | 0.347 | 0.4314 | 0.3 |
| 42 | 3.29 | 15.4 | 0.372 | 0.4310 | 0.3 |
| 43 | 3.37 | 15.4 | 0.393 | 0.4330 | 0.4 |
| 44 | 3.44 | 15.4 | 0.376 | 0.4308 | 0.3 |
| 45 | 3.53 | 15.4 | 0.352 | 0.4546 | 0.3 |
| 46 | 3.60 | 15.3 | 0.377 | 0.4602 | 0.3 |
| 47 | 3.68 | 15.3 | 0.363 | 0.4598 | 0.3 |
| 48 | 3.76 | 15.3 | 0.348 | 0.4647 | 0.3 |
| 49 | 3.84 | 15.3 | 0.412 | 0.4511 | 0.4 |
| 50 | 3.92 | 15.3 | 0.432 | 0.4715 | 0.4 |
| 51 | 4.02 | 15.2 | 0.379 | 0.4862 | 0.3 |
| 52 | 4.09 | 15.2 | 0.362 | 0.5054 | 0.3 |
| 53 | 4.15 | 15.2 | 0.399 | 0.5253 | 0.3 |
| 54 | 4.24 | 15.2 | 0.333 | 0.5143 | 0.2 |
| 55 | 4.33 | 15.1 | 0.381 | 0.4842 | 0.3 |
| 56 | 4.42 | 15.1 | 0.436 | 0.4737 | 0.4 |
| 57 | 4.51 | 15.1 | 0.391 | 0.4594 | 0.3 |
| 58 | 4.60 | 15.1 | 0.364 | 0.4582 | 0.3 |
| 59 | 4.69 | 15.0 | 0.393 | 0.4280 | 0.3 |
| 60 | 4.80 | 15.0 | 0.358 | 0.4944 | 0.2 |
| 61 | 4.89 | 15.0 | 0.379 | 0.4837 | 0.3 |
| 62 | 5.00 | 15.0 | 0.440 | 0.4521 | 0.4 |
| 63 | 5.10 | 14.9 | 0.425 | 0.4315 | 0.4 |
| 64 | 5.18 | 14.9 | 0.425 | 0.4460 | 0.4 |
| 65 | 5.27 | 14.9 | 0.421 | 0.4399 | 0.4 |
| 66 | 5.38 | 14.8 | 0.470 | 0.4522 | 0.5 |
| 67 | 5.47 | 14.8 | 0.410 | 0.4527 | 0.4 |
| 68 | 5.55 | 14.8 | 0.391 | 0.4522 | 0.4 |
| 69 | 5.63 | 14.7 | 0.391 | 0.4763 | 0.3 |
| 70 | 5.70 | 14.7 | 0.336 | 0.4866 | 0.2 |
| 71 | 5.76 | 14.7 | 0.362 | 0.4850 | 0.3 |
| 72 | 5.83 | 14.7 | 0.343 | 0.4619 | 0.2 |
| 73 | 5.89 | 14.6 | 0.343 | 0.4762 | 0.2 |
| 74 | 5.97 | 14.6 | 0.312 | 0.4750 | 0.2 |
| 75 | 6.04 | 14.6 | 0.314 | 0.4226 | 0.2 |
| 76 | 6.11 | 14.6 | 0.306 | 0.4108 | 0.2 |
| 77 | 6.18 | 14.5 | 0.351 | 0.4076 | 0.3 |
| 78 | 6.24 | 14.5 | 0.337 | 0.4132 | 0.2 |
| 79 | 6.30 | 14.5 | 0.339 | 0.4041 | 0.3 |
| 80 | 6.37 | 14.5 | 0.355 | 0.4160 | 0.3 |
| 81 | 6.44 | 14.4 | 0.392 | 0.4141 | 0.3 |
| 82 | 6.51 | 14.4 | 0.316 | 0.4174 | 0.2 |
| 83 | 6.57 | 14.4 | 0.316 | 0.4238 | 0.2 |
| 84 | 6.65 | 14.4 | 0.339 | 0.4357 | 0.2 |
| 85 | 6.73 | 14.3 | 0.290 | 0.4133 | 0.2 |
| 86 | 6.78 | 14.3 | 0.319 | 0.3943 | 0.2 |
| 87 | 6.86 | 14.3 | 0.302 | 0.3833 | 0.2 |
| 88 | 6.94 | 14.2 | 0.279 | 0.3793 | 0.2 |
| 89 | 6.99 | 14.2 | 0.271 | 0.3665 | 0.2 |
| 90 | 7.07 | 14.2 | 0.292 | 0.3667 | 0.2 |
| 91 | 7.17 | 14.1 | 0.305 | 0.3796 | 0.2 |
| 92 | 7.24 | 14.1 | 0.230 | 0.3897 | 0.1 |
| 93 | 7.31 | 14.1 | 0.273 | 0.3773 | 0.2 |
| 94 | 7.39 | 14.0 | 0.255 | 0.3905 | 0.2 |
| 95 | 7.47 | 14.0 | 0.284 | 0.3502 | 0.2 |
| 96 | 7.56 | 14.0 | 0.255 | 0.3512 | 0.2 |
| 97 | 7.62 | 13.9 | 0.305 | 0.3637 | 0.2 |
| 98 | 7.69 | 13.9 | 0.189 | 0.3515 | 0.1 |
| 99 | 7.75 | 13.9 | 0.220 | 0.4093 | 0.1 |
| 100 | 7.84 | 13.8 | 0.267 | 0.3861 | 0.2 |
| 101 | 7.92 | 13.8 | 0.205 | 0.4168 | 0.1 |
| 102 | 8.03 | 13.8 | 0.294 | 0.4437 | 0.2 |
| 103 | 8.12 | 13.7 | 0.261 | 0.4135 | 0.1 |
| 104 | 8.20 | 13.7 | 0.271 | 0.4389 | 0.1 |
| 105 | 8.27 | 13.7 | 0.272 | 0.4351 | 0.2 |
| 106 | 8.35 | 13.6 | 0.300 | 0.4685 | 0.2 |
| 107 | 8.46 | 13.6 | 0.392 | 0.4586 | 0.3 |
| 108 | 8.56 | 13.5 | 0.219 | 0.4636 | 0.1 |
| 109 | 8.63 | 13.5 | 0.245 | 0.4657 | 0.1 |
| 110 | 8.73 | 13.4 | 0.224 | 0.4827 | 0.1 |
| 111 | 8.82 | 13.4 | 0.328 | 0.5045 | 0.2 |
| 112 | 8.93 | 13.3 | 0.358 | 0.5041 | 0.3 |
| 113 | 9.05 | 13.3 | 0.475 | 0.5274 | 0.4 |
| 114 | 9.19 | 13.2 | 0.447 | 0.5353 | 0.4 |
| 115 | 9.35 | 13.1 | 0.415 | 0.5497 | 0.3 |
| 116 | 9.52 | 13.0 | 0.585 | 0.5412 | 0.5 |
| 117 | 9.71 | 12.9 | 0.363 | 0.5643 | 0.2 |
| 118 | 9.86 | 12.9 | 0.288 | 0.5813 | 0.1 |
| 119 | 10.24 | 12.7 | 0.471 | 0.7650 | 0.3 |
| 120 | 10.40 | 12.6 | 0.597 | 0.7404 | 0.4 |
| 121 | 10.63 | 12.5 | 0.539 | 0.7478 | 0.3 |
| 122 | 10.78 | 12.4 | 0.605 | 0.6337 | 0.5 |
| 123 | 10.92 | 12.3 | 0.765 | 0.6900 | 0.8 |
| 124 | 11.16 | 12.2 | 0.788 | 0.7097 | 0.7 |
| 125 | 11.44 | 12.0 | 0.865 | 0.7209 | 0.9 |
| 126 | 11.81 | 11.8 | 1.110 | 0.6611 | 1.5 |
| 127 | 12.02 | 11.7 | 0.975 | 0.7288 | 1.0 |
| 128 | 12.28 | 11.5 | 0.717 | 0.6727 | 0.6 |
| 129 | 12.51 | 11.4 | 0.614 | 0.6349 | 0.5 |
| 130 | 12.72 | 11.3 | 0.616 | 0.6834 | 0.4 |
| 131 | 12.93 | 11.2 | 0.486 | 0.6528 | 0.3 |
| 132 | 13.11 | 11.1 | 0.830 | 0.6891 | 0.9 |
| 133 | 13.47 | 10.9 | 1.487 | 0.7414 | 2.0 |
| 134 | 13.90 | 10.6 | 1.010 | 0.6777 | 1.1 |
| 135 | 14.33 | 10.4 | 0.571 | 0.7314 | 0.3 |
| 136 | 14.44 | 10.3 | 0.692 | 0.7694 | 0.4 |
| 137 | 14.95 | 10.0 | 0.566 | 0.7352 | 0.3 |
| 138 | 15.18 | 9.9 | 0.306 | 0.6785 | 0.1 |
| 139 | 15.37 | 9.7 | 0.292 | 0.5636 | 0.1 |
| 140 | 15.49 | 9.7 | 0.343 | 0.6091 | 0.1 |
| 141 | 15.61 | 9.6 | 0.518 | 0.4928 | 0.4 |
| 142 | 15.73 | 9.5 | 0.279 | 0.5112 | 0.1 |
| 143 | 15.82 | 9.5 | 0.343 | 0.4561 | 0.2 |
| 144 | 15.95 | 9.4 | 0.368 | 0.5217 | 0.2 |
| 145 | 16.09 | 9.3 | 0.424 | 0.5824 | 0.3 |
| 146 | 16.27 | 9.2 | 0.459 | 0.5264 | 0.3 |
| 147 | 16.38 | 9.2 | 0.432 | 0.4850 | 0.3 |
| 148 | 16.55 | 9.1 | 0.562 | 0.4583 | 0.5 |
| 149 | 16.72 | 9.0 | 0.435 | 0.4280 | 0.4 |
| 150 | 16.91 | 8.9 | 0.629 | 0.3036 | 1.0 |
| 151 | 17.04 | 8.8 | 0.435 | 0.3067 | 0.4 |
| 152 | 17.14 | 8.7 | 0.319 | 0.2856 | 0.2 |
| 153 | 17.25 | 8.7 | 0.298 | 0.2384 | 0.2 |
| 154 | 17.38 | 8.6 | 0.216 | 0.2381 | 0.2 |
| 155 | 17.69 | 8.4 | 0.625 | 0.4847 | 0.9 |
| 156 | 17.81 | 8.3 | 0.461 | 0.4659 | 0.3 |
| 157 | 18.21 | 8.1 | 0.519 | 0.2982 | 0.5 |
| 158 | 18.34 | 8.1 | 0.473 | 0.2919 | 0.4 |
| 159 | 18.44 | 8.0 | 0.521 | 0.2795 | 0.6 |
| 160 | 18.54 | 7.9 | 0.511 | 0.2741 | 0.5 |
| 161 | 18.62 | 7.9 | 0.411 | 0.2612 | 0.3 |
| 162 | 18.74 | 7.8 | 0.553 | 0.2613 | 0.7 |
| 163 | 18.87 | 7.8 | 0.504 | 0.2308 | 0.6 |
| 164 | 18.98 | 7.7 | 0.496 | 0.2456 | 0.6 |
| 165 | 19.09 | 7.6 | 0.430 | 0.2443 | 0.4 |
| 166 | 19.23 | 7.6 | 0.512 | 0.2315 | 0.8 |
| 167 | 19.64 | 7.3 | 0.438 | 0.5825 | 0.2 |
| 168 | 19.76 | 7.3 | 0.724 | 0.5441 | 0.5 |

The heat capacity comes to 2.23 MJ/(m³ K), and the last column to 0.121 W/(m K). The mean mode moves at 0.43 km/s and has a width of 0.42 THz, against a mean spacing between branches of 20.08/168 = 0.12 THz. Weighted by the particle conductivity, the median speed is 0.99 km/s, the median lifetime 0.68 ps and the median mean free path 0.54 nm.

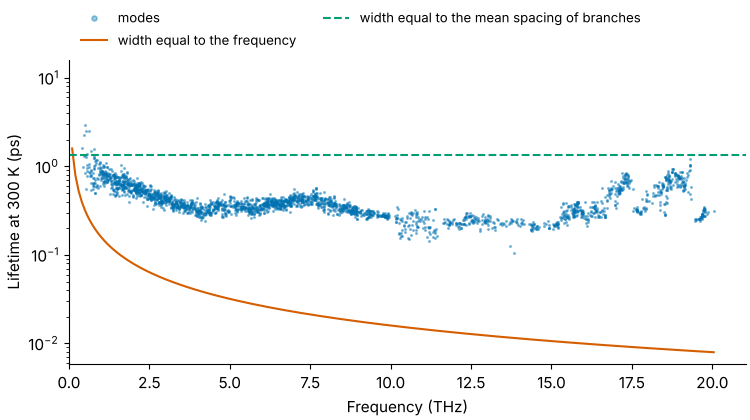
The lifetimes at 300 K of 2,500 modes of S114, picked at random from the mesh's distinct wave vectors. Modes below the dashed line overlap their neighbours, as do some above it where branches crowd. Below the solid line a mode would hardly oscillate, and none of those drawn lies there.

#### The conductivity

Conductivities are in W/(m K). x, y and z are the Cartesian axes in which the conventional cell's unit vectors are a = (1.000, 0.000, 0.000), b = (0.175, 0.985, 0.000), c = (0.098, 0.296, 0.950).

| T (K) | xx | yy | zz | yz | xz | xy | Mean as particles | Mean between branches | Mean in total | Width ÷ frequency, capped at 100%, mean by heat capacity |
| --- | --- | --- | --- | --- | --- | --- | --- | --- | --- | --- |
| 50 | 0.747 | 0.785 | 0.459 | −0.019 | 0.033 | 0.098 | 0.511 | 0.153 | 0.664 | 2.2% |
| 100 | 0.592 | 0.744 | 0.525 | −0.056 | −0.016 | 0.074 | 0.275 | 0.345 | 0.620 | 3.8% |
| 150 | 0.599 | 0.794 | 0.613 | −0.067 | −0.036 | 0.070 | 0.201 | 0.467 | 0.669 | 5.3% |
| 200 | 0.622 | 0.834 | 0.681 | −0.070 | −0.048 | 0.067 | 0.164 | 0.549 | 0.713 | 6.6% |
| 300 | 0.658 | 0.879 | 0.762 | −0.071 | −0.059 | 0.061 | 0.121 | 0.645 | 0.766 | 9.3% |
| 400 | 0.679 | 0.899 | 0.801 | −0.071 | −0.062 | 0.056 | 0.096 | 0.697 | 0.793 | 12.0% |
| 500 | 0.693 | 0.909 | 0.822 | −0.070 | −0.062 | 0.052 | 0.079 | 0.729 | 0.808 | 14.7% |
| 600 | 0.704 | 0.913 | 0.835 | −0.069 | −0.061 | 0.049 | 0.067 | 0.750 | 0.817 | 17.5% |
| 750 | 0.717 | 0.917 | 0.848 | −0.066 | −0.059 | 0.046 | 0.054 | 0.773 | 0.827 | 21.7% |
| 900 | 0.730 | 0.918 | 0.857 | −0.063 | −0.056 | 0.043 | 0.046 | 0.789 | 0.835 | 25.8% |

At 300 K the principal values are 0.628, 0.735 and 0.936, and the terms between branches give 84% of the mean. From 300 to 600 K the mean goes as T to the power 0.09, where particles with a classical heat capacity would give −1. The value at 50 K hangs on few modes, and is the least sure.

With the heat capacity C, the mean conductivity gives the diffusivity κ/C, which sets how fast a change of temperature spreads, and the effusivity √(κC), which sets how much heat a surface takes up.

| T (K) | κ (W/(m K)) | C (MJ/(m³ K)) | Diffusivity (mm²/s) | Effusivity (W √s/(m² K)) |
| --- | --- | --- | --- | --- |
| 100 | 0.620 | 1.24 | 0.501 | 880 |
| 300 | 0.766 | 2.23 | 0.343 | 1310 |
| 600 | 0.817 | 2.52 | 0.324 | 1440 |

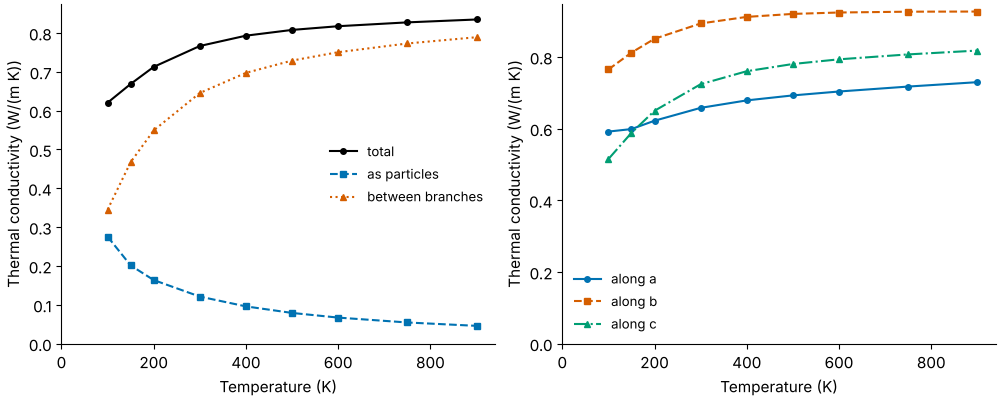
The lattice's thermal conductivity of S114, from the first run (on a mesh, with Lorentzian lines), as the mean over directions with its two parts (left), and in total along the conventional cell's axes (right).

#### Which phonons carry it

| Frequency (THz) | Particle conductivity at 300 K (mW/(m K)) |
| --- | --- |
| 0.00 to 1.01 | 51.0 |
| 1.01 to 2.01 | 15.8 |
| 2.01 to 3.02 | 7.4 |
| 3.02 to 4.02 | 4.4 |
| 4.02 to 5.03 | 3.7 |
| 5.03 to 6.03 | 4.0 |
| 6.03 to 7.04 | 3.5 |
| 7.04 to 8.04 | 2.1 |
| 8.04 to 9.05 | 1.8 |
| 9.05 to 10.06 | 1.7 |
| 10.06 to 11.06 | 2.3 |
| 11.06 to 12.07 | 3.7 |
| 12.07 to 13.07 | 2.2 |
| 13.07 to 14.08 | 3.9 |
| 14.08 to 15.08 | 1.0 |
| 15.08 to 16.09 | 1.3 |
| 16.09 to 17.09 | 3.0 |
| 17.09 to 18.10 | 2.0 |
| 18.10 to 19.11 | 4.5 |
| 19.11 to 20.11 | 1.5 |

| Mean free path up to (nm) | Share of the particle conductivity |
| --- | --- |
| 0.060 | 0.4% |
| 0.12 | 4.7% |
| 0.24 | 23.3% |
| 0.48 | 47.0% |
| 0.96 | 61.4% |
| 1.9 | 67.4% |
| 3.9 | 72.6% |
| 7.7 | 82.6% |
| 15 | 89.9% |

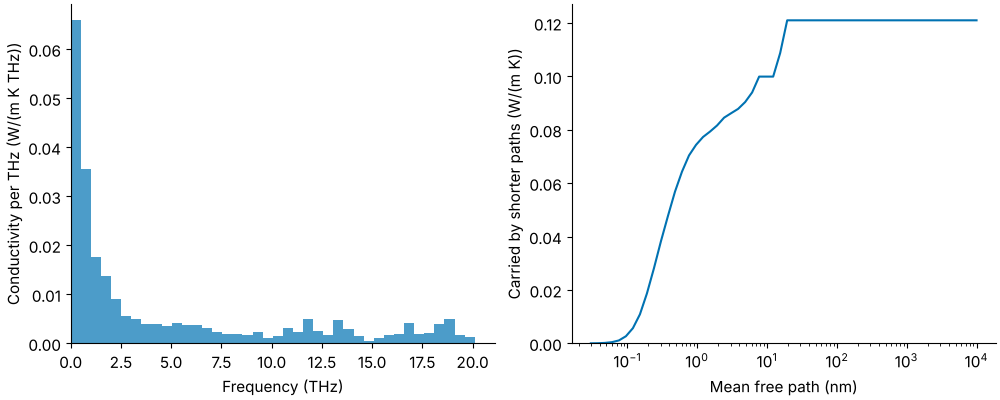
Which phonons of S114 carry the particle part of the conductivity at 300 K, by frequency (left) and accumulated over mean free path (right). Half of it comes from under 1.6 THz, and half from paths shorter than 0.54 nm.

Walls a distance L apart add a rate of about v/L to each mode. This is the mean conductivity with them, taking the terms between branches as unchanged, beside that of an isotopically pure crystal.

| T (K) | Large crystal | L = 10 nm | L = 30 nm | L = 100 nm | L = 1,000 nm | No isotopes |
| --- | --- | --- | --- | --- | --- | --- |
| 100 | 0.620 | 0.512 | 0.553 | 0.589 | 0.616 | 0.620 |
| 300 | 0.766 | 0.744 | 0.755 | 0.762 | 0.766 | 0.766 |
| 600 | 0.817 | 0.810 | 0.814 | 0.816 | 0.817 | 0.817 |

#### Convergence

At 300 K, as means over directions in W/(m K):

| Run | Wave vectors | Range of the constants (Å) | As particles | Between branches | Total |
| --- | --- | --- | --- | --- | --- |
| Main | 108 | 5.54 | 0.121 | 0.645 | 0.766 |
| Coarser mesh | 24 | 5.54 | 0.071 | 0.642 | 0.713 |
| Coarser mesh and shorter range | 24 | 4.54 | 0.066 | 0.643 | 0.709 |

The runs' differences give an error bar on the mean at 300 K. Where the finer mesh gives more, what a mesh misses is taken to go as its spacing.

| Source | Arithmetic | Change (W/(m K)) |
| --- | --- | --- |
| Mesh, carried on to an endless one | (0.766 − 0.713)/(∛(108/24) − 1) | 0.081 |
| Range of the constants | 0.709 − 0.713 | −0.004 |

The root of the sum of their squares is 0.081 W/(m K).

A finite mesh misses the longest sound waves, and relaxation times treat collisions that keep the crystal momentum as if they resisted the flow. Both tend to make the value too low, and leaving out four-phonon scattering and defects makes it too high.

### The polymorph's values

At 300 K the mean is 0.77 ± 0.08 W/(m K). That bar is the mean's alone, and covers the mesh and the range of the third-order constants, but those constants weren't tested against DFT for S114. It doesn't cover the harmonic supercell's size, four-phonon scattering, the shift of frequencies with temperature or defects, which may matter more.

At 300 K S114 conducts 0.658, 0.893 and 0.724 W/(m K) along its conventional axes a, b and c. Half of its particle part comes from mean free paths under 0.54 nm, and grains of 30 nm would bring the mean down to 0.755 W/(m K).

In S114 the modes' widths at 300 K average 9% of their frequencies, counting none as over 100%, and modes wider than their frequency hold 0.0% of the heat capacity. The theory takes the widths to be small, so the value is far rougher than its bar. With the force constants interpolated between the supercell's own wave vectors, S114 has imaginary modes down to 0.47i THz, which are left out of any sum that meets them. At q = (0, −1/12, −1/3) in the conventional cell's reciprocal axes, interpolation gives 0.47i THz, and a supercell that holds that wave vector gives 0.20 THz. So that mode is an artefact of the interpolation. False softness tends to overstate the atoms' thermal motion, and makes other values that hang on the lowest modes less sure. In S114 43% of the rms force at 300 K isn't harmonic, so its values at that temperature and above are rough. No separate long-range electric term is added to the phonons, so the splitting of longitudinal from transverse optical modes is missing at Γ and rough near it. The values are for a perfect crystal, and assume that the phase survives at each temperature.

The terms between branches here have Lorentzian lines, which overstate the pairs of modes that lie far apart in frequency. A rough test took the modes as damped oscillators instead, with 16 wave vectors, a small supercell and the widths found before. At 300 K it lowers the mean conductivity of S114 by 10%, or 12% in the worst direction. So the values with Lorentzians are probably too high by about that much, which their bars don't cover.

Further known sources of error: the Lorentzian lines, which overstate the terms between branches.

## Inelastic neutron scattering of polymorph S114

The phonons here are calculated in the learned interatomic potential that was used for the structure search.

A neutron that creates a phonon loses that phonon's energy, so the scattering at each momentum transfer Q maps the spectrum. For one mode of angular frequency ω and eigenvector e, the strength is |Σ b·exp(−Q·U·Q/2)·(Q·e)/√m|²·(n + 1)·ħ/(2ω). Σ runs over the primitive cell's N atoms, b is the natural element's coherent scattering length in pymatgen's table, U the atom's mean square displacement, m its mass and n the mode's occupation. The dynamical matrix is taken at Q with the atoms' positions in its phases, so e already holds the phase factor through which the atoms interfere. S(Q, E) is the sum of the strengths in an energy bin, averaged over the directions of Q, and divided by N and by the bin's width. Modes under 0.1 THz are left out.

### Polymorph S114

The phonons are the learned potential's, from a supercell of 2408 atoms. In each of 40 shells of Q, 0.25 1/Å thick, 100 vectors were drawn at random. The table gives S(Q, E) in thousandths of fm² per meV and atom, averaged over ranges of Q in 1/Å. Empty rows are skipped. Below the optical modes the scattering comes from few of the vectors, and is the least sure. Warming fills the low modes, but its thermal factor also weakens every one-phonon line, so the warm spectrum can lie under the cold one at high energies.

| Energy (meV) | 20 K, Q 0 to 2 | 20 K, Q 2 to 4 | 20 K, Q 4 to 6 | 20 K, Q 6 to 8 | 20 K, Q 8 to 10 | 300 K, Q 2 to 10 |
| --- | --- | --- | --- | --- | --- | --- |
| 0.0 to 2.2 | 3.8 | 21.7 | 87.7 | 132.8 | 173.2 | 361.9 |
| 2.2 to 4.3 | 7.9 | 82.2 | 202.7 | 333.3 | 408.9 | 514.6 |
| 4.3 to 6.5 | 8.1 | 83.6 | 200.2 | 335.9 | 413.9 | 382.2 |
| 6.5 to 8.6 | 5.7 | 63.8 | 148.7 | 253.9 | 330.7 | 240.1 |
| 8.6 to 10.8 | 4.4 | 48.7 | 112.7 | 190.6 | 244.8 | 149.6 |
| 10.8 to 13.0 | 3.5 | 41.6 | 98.2 | 168.2 | 216.4 | 110.3 |
| 13.0 to 15.1 | 2.9 | 31.5 | 77.0 | 127.7 | 161.9 | 76.5 |
| 15.1 to 17.3 | 2.4 | 26.3 | 65.4 | 106.6 | 146.1 | 61.0 |
| 17.3 to 19.4 | 2.1 | 21.7 | 53.1 | 89.2 | 119.0 | 48.1 |
| 19.4 to 21.6 | 1.9 | 20.4 | 48.3 | 82.2 | 108.1 | 42.9 |
| 21.6 to 23.8 | 2.1 | 20.8 | 50.4 | 84.8 | 116.8 | 40.9 |
| 23.8 to 25.9 | 3.0 | 23.1 | 57.1 | 98.4 | 129.4 | 42.5 |
| 25.9 to 28.1 | 2.9 | 20.4 | 50.1 | 86.0 | 119.5 | 36.7 |
| 28.1 to 30.2 | 3.0 | 18.2 | 44.6 | 76.3 | 100.8 | 29.6 |
| 30.2 to 32.4 | 2.9 | 15.0 | 37.4 | 66.9 | 89.6 | 24.5 |
| 32.4 to 34.5 | 2.7 | 13.7 | 33.7 | 60.2 | 81.5 | 22.1 |
| 34.5 to 36.7 | 2.5 | 10.5 | 26.8 | 48.2 | 66.1 | 17.7 |
| 36.7 to 38.9 | 1.5 | 7.4 | 18.6 | 33.0 | 45.1 | 12.9 |
| 38.9 to 41.0 | 1.0 | 5.1 | 11.8 | 22.9 | 30.8 | 9.5 |
| 41.0 to 43.2 | 0.6 | 3.3 | 7.7 | 14.5 | 20.9 | 6.2 |
| 43.2 to 45.3 | 1.0 | 5.0 | 12.3 | 22.1 | 30.4 | 9.6 |
| 45.3 to 47.5 | 0.6 | 3.5 | 8.7 | 17.2 | 22.8 | 7.2 |
| 47.5 to 49.7 | 0.4 | 2.8 | 7.6 | 12.6 | 18.9 | 6.0 |
| 49.7 to 51.8 | 0.4 | 3.6 | 8.9 | 15.6 | 23.7 | 7.4 |
| 51.8 to 54.0 | 0.5 | 4.1 | 10.9 | 18.5 | 28.9 | 8.4 |
| 54.0 to 56.1 | 0.2 | 2.0 | 5.0 | 8.9 | 13.0 | 3.9 |
| 56.1 to 58.3 | 0.2 | 1.8 | 4.6 | 6.7 | 10.8 | 3.5 |
| 58.3 to 60.5 | 0.4 | 2.9 | 7.3 | 11.1 | 19.0 | 5.4 |
| 60.5 to 62.6 | 0.3 | 1.7 | 4.5 | 6.4 | 11.6 | 3.2 |
| 62.6 to 64.8 | 0.8 | 4.2 | 11.4 | 18.0 | 28.4 | 7.6 |
| 64.8 to 66.9 | 1.1 | 5.0 | 13.7 | 23.3 | 35.4 | 9.4 |
| 66.9 to 69.1 | 0.7 | 3.6 | 10.1 | 15.9 | 25.0 | 5.8 |
| 69.1 to 71.3 | 0.5 | 4.1 | 11.0 | 17.4 | 24.9 | 5.2 |
| 71.3 to 73.4 | 0.5 | 2.8 | 7.1 | 12.0 | 18.2 | 4.0 |
| 73.4 to 75.6 | 0.6 | 2.2 | 6.0 | 10.0 | 15.4 | 3.5 |
| 75.6 to 77.7 | 1.2 | 4.7 | 12.1 | 20.1 | 30.3 | 6.1 |
| 77.7 to 79.9 | 0.9 | 3.9 | 9.0 | 15.4 | 22.9 | 4.5 |
| 79.9 to 82.0 | 0.6 | 1.8 | 4.4 | 8.4 | 12.3 | 3.2 |
| 82.0 to 84.2 | 0.1 | 0.2 | 0.3 | 0.7 | 1.0 | 0.3 |

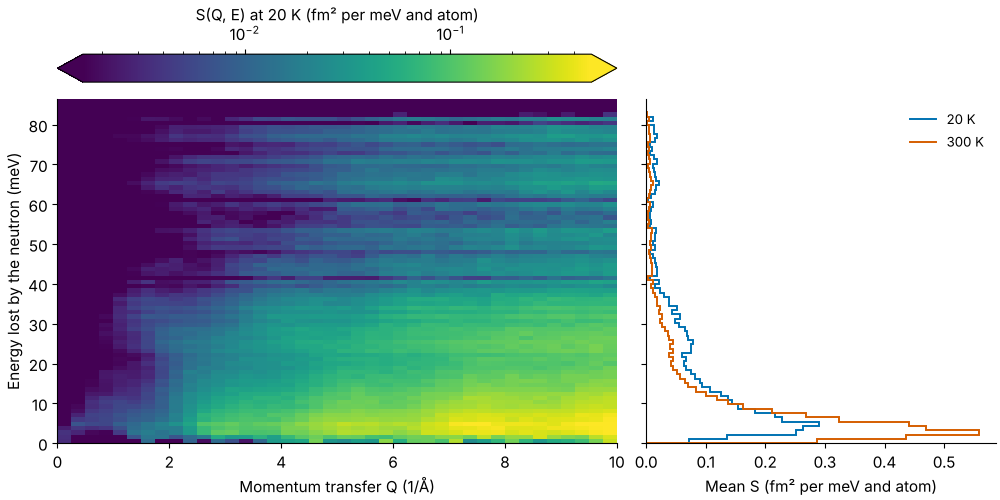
The coherent one-phonon scattering by a powder of S114 at 20 K (left, on a logarithmic scale), and its mean over Q from 2 to 10 1/Å at two temperatures (right). The speckle comes from sampling 100 vectors in each shell of Q.

These are the peaks of the mean spectrum at 20 K. A peak is a bin, 1.08 meV wide, that stands over three combined standard errors above the dip between it and any higher one. The search starts after the first bin that lies wholly above 0.1 THz, and at most the ten highest are listed.

| Energy (meV) | THz | S (fm² per meV and atom) | Standard error of S over ten batches of directions |
| --- | --- | --- | --- |
| 4.9 | 1.17 | 0.2893 | ±0.0041 |
| 25.4 | 6.13 | 0.0788 | ±0.0012 |
| 31.8 | 7.70 | 0.0569 | ±0.0008 |
| 34.0 | 8.22 | 0.0509 | ±0.0007 |
| 40.5 | 9.79 | 0.0208 | ±0.0005 |
| 43.7 | 10.57 | 0.0178 | ±0.0003 |
| 53.4 | 12.92 | 0.0170 | ±0.0002 |
| 65.3 | 15.79 | 0.0222 | ±0.0006 |
| 70.7 | 17.10 | 0.0181 | ±0.0003 |
| 77.2 | 18.66 | 0.0184 | ±0.0002 |

### Limits

As a test, six supercells were drawn from the harmonic phonons' own distribution of displacements, with zero-point motion. This is the rms force that the harmonic constants miss in them, as a share of the whole, at the first of 100, 300 and 600 K where it passes 40%. The test's supercell is smaller than the phonons', and has harmonic constants of its own. A large share need not shift an element's mean frequency much.

| T (K) | All atoms of S114 | F | Ga | Sb |
| --- | --- | --- | --- | --- |
| 300 | 43% | 42% | 28% | 49% |

The bars cover the sampling alone. Incoherent scattering, absorption, scattering by several phonons and the modes' widths are left out, as is which Q and E an instrument can reach. With the force constants interpolated between the supercell's own wave vectors, S114 has imaginary modes down to 0.47i THz, which are left out of any sum that meets them. At q = (0, −1/12, −1/3) in the conventional cell's reciprocal axes, interpolation gives 0.47i THz, and a supercell that holds that wave vector gives 0.20 THz. So that mode is an artefact of the interpolation. False softness tends to overstate the atoms' thermal motion, and makes other values that hang on the lowest modes less sure. In S114 43% of the rms force at 300 K isn't harmonic, so its values at that temperature and above are rough. No separate long-range electric term is added to the phonons, so the splitting of longitudinal from transverse optical modes is missing at Γ and rough near it.

## Powder patterns and thermal motion of polymorph S114

DFT here is VASP in r²SCAN+rVV10.

The phonons here are calculated in the learned interatomic potential that was used for the structure search.

A powder pattern is how a laboratory would recognise the phase. The lines' places follow from the cell by Bragg's law, λ = 2d sin θ, and their strengths from the structure factor F = Σ f·exp(−2π² g·U·g)·exp(2πi g·r), summed over the atoms. Here g is the reciprocal vector of length 1/d, r an atom's place, U its tensor of mean square displacements, and f its scattering strength. For X-rays f starts at the atomic number and falls with sin θ/λ, and for neutrons it's a fixed length, which doesn't grow with the atomic number. Both come from standard tables for neutral, natural atoms. The wavelength is set to λ = 1.5406 Å (copper Kα₁) throughout.

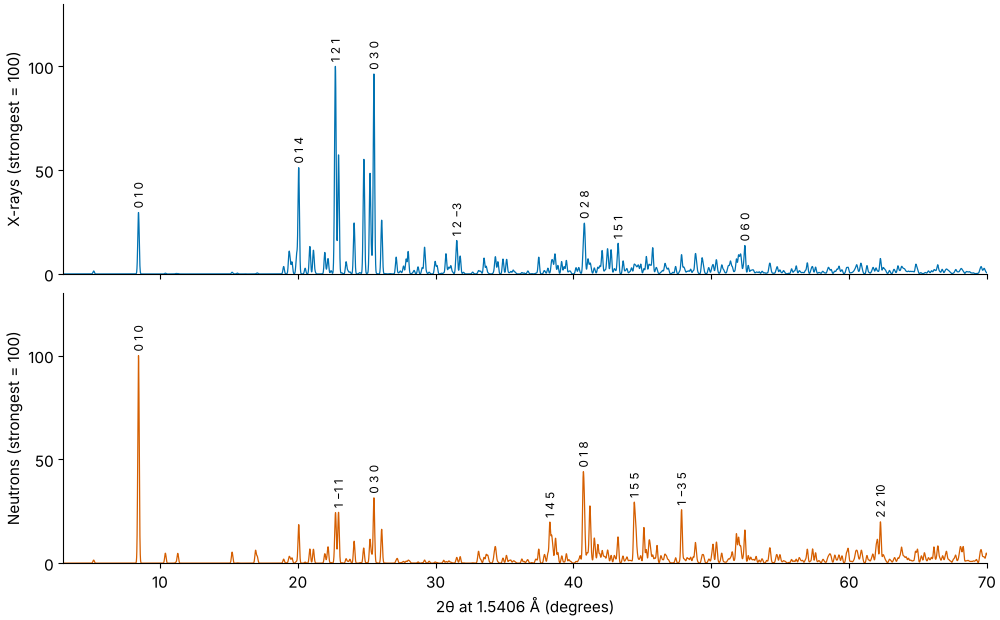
The calculated powder pattern of S114, for X-rays (top) and neutrons (bottom). Lines are given a full width of 0.12°, and some strong peaks are labelled, in the conventional cell of S114, by the reflection that adds the most at their top.

### Polymorph S114

DFT's static cell, in P1, has a = 4.702, b = 10.951 and c = 17.775 Å, with α = 73.5°, β = 84.5° and γ = 79.6°. The thermal strain comes from the learned potential's phonons in twelve strained cells. To first order it is the elastic compliance times Σ E·γ/V, where E is a mode's energy with its zero-point part, γ its Grüneisen tensor and V the volume. At 300 K that gives 1.01%, 1.54% and 0.65% along a, b and c. The cell then has a = 4.749, b = 11.118 and c = 17.884 Å, with α = 72.1°, β = 84.4° and γ = 80.0°, which is 2.5% larger in volume. The fractional coordinates are left as DFT's.

#### Thermal motion

An atom of mass m has U = Σ E·e·e*/(m·ω²), averaged over the mesh's wave vectors and summed over the branches, where E is a mode's energy with its zero-point part and e the atom's part of its eigenvector. These come from the learned potential's harmonic phonons, on a mesh of 14×6×4. A finite mesh misses a little of the longest waves' motion. At 300 K the distinct sites have the following, in Å², with B = 8π²U for the mean.

| Element and Wyckoff letter | x | y | z | Least U | Middle | Greatest | Mean U | B |
| --- | --- | --- | --- | --- | --- | --- | --- | --- |
| F a | 0.1174 | 0.8451 | 0.8668 | 0.0180 | 0.0277 | 0.1082 | 0.0513 | 4.05 |
| F a | 0.3357 | 0.1473 | 0.4627 | 0.0174 | 0.0563 | 0.0799 | 0.0512 | 4.04 |
| F a | 0.4061 | 0.9643 | 0.1766 | 0.0119 | 0.0389 | 0.1375 | 0.0628 | 4.96 |
| F a | 0.2567 | 0.3236 | 0.3183 | 0.0112 | 0.0212 | 0.0269 | 0.0197 | 1.56 |
| F a | 0.1759 | 0.5950 | 0.2673 | 0.0113 | 0.0239 | 0.0337 | 0.0230 | 1.81 |
| F a | 0.7500 | 0.4688 | 0.3029 | 0.0103 | 0.0176 | 0.0238 | 0.0172 | 1.36 |
| F a | 0.9678 | 0.3370 | 0.1913 | 0.0112 | 0.0122 | 0.0205 | 0.0146 | 1.15 |
| F a | 0.8792 | 0.5752 | 0.1500 | 0.0112 | 0.0129 | 0.0216 | 0.0152 | 1.20 |
| F a | 0.4293 | 0.4524 | 0.1725 | 0.0098 | 0.0219 | 0.0422 | 0.0246 | 1.94 |
| F a | 0.5855 | 0.5740 | 0.0225 | 0.0122 | 0.0255 | 0.0364 | 0.0247 | 1.95 |
| F a | 0.7638 | 0.1969 | 0.3533 | 0.0212 | 0.0243 | 0.0627 | 0.0361 | 2.85 |
| F a | 0.3438 | 0.7573 | 0.1279 | 0.0224 | 0.0412 | 0.0700 | 0.0445 | 3.52 |
| F a | 0.7331 | 0.9583 | 0.4088 | 0.0126 | 0.0576 | 0.2015 | 0.0906 | 7.15 |
| F a | 0.6983 | 0.3074 | 0.0734 | 0.0117 | 0.0190 | 0.0288 | 0.0198 | 1.57 |
| F a | 0.2931 | 0.1781 | 0.0722 | 0.0190 | 0.0201 | 0.0462 | 0.0284 | 2.24 |
| F a | 0.5783 | 0.1567 | 0.2123 | 0.0177 | 0.0523 | 0.0733 | 0.0478 | 3.77 |
| F a | 0.1206 | 0.4532 | 0.0439 | 0.0105 | 0.0154 | 0.0282 | 0.0180 | 1.42 |
| F a | 0.3606 | 0.4452 | 0.4246 | 0.0162 | 0.0181 | 0.0519 | 0.0287 | 2.27 |
| F a | 0.7697 | 0.5996 | 0.4053 | 0.0172 | 0.0234 | 0.0441 | 0.0283 | 2.23 |
| F a | 0.9577 | 0.8480 | 0.2290 | 0.0191 | 0.0305 | 0.0492 | 0.0329 | 2.60 |
| F a | 0.1561 | 0.7668 | 0.3844 | 0.0207 | 0.0499 | 0.0587 | 0.0431 | 3.40 |
| F a | 0.8545 | 0.7459 | 0.6352 | 0.0208 | 0.0358 | 0.0885 | 0.0483 | 3.82 |
| F a | 0.7648 | 0.1737 | 0.9596 | 0.0148 | 0.0239 | 0.0558 | 0.0315 | 2.49 |
| F a | 0.0623 | 0.9317 | 0.6718 | 0.0129 | 0.0626 | 0.1078 | 0.0611 | 4.82 |
| F a | 0.8623 | 0.3008 | 0.8152 | 0.0121 | 0.0194 | 0.0447 | 0.0254 | 2.00 |
| F a | 0.7594 | 0.5799 | 0.7742 | 0.0122 | 0.0220 | 0.0431 | 0.0258 | 2.04 |
| F a | 0.3356 | 0.4430 | 0.8104 | 0.0103 | 0.0230 | 0.0341 | 0.0225 | 1.77 |
| F a | 0.5419 | 0.3270 | 0.6953 | 0.0112 | 0.0126 | 0.0245 | 0.0161 | 1.27 |
| F a | 0.4493 | 0.5643 | 0.6585 | 0.0114 | 0.0145 | 0.0239 | 0.0166 | 1.31 |
| F a | 0.9969 | 0.4500 | 0.6718 | 0.0108 | 0.0243 | 0.0462 | 0.0271 | 2.14 |
| F a | 0.1785 | 0.5860 | 0.5290 | 0.0111 | 0.0254 | 0.0415 | 0.0260 | 2.05 |
| F a | 0.2963 | 0.1325 | 0.8826 | 0.0174 | 0.0342 | 0.0659 | 0.0392 | 3.09 |
| F a | 0.1919 | 0.8524 | 0.5052 | 0.0225 | 0.0525 | 0.0782 | 0.0511 | 4.03 |
| F a | 0.0332 | 0.9465 | 0.9823 | 0.0136 | 0.0366 | 0.0568 | 0.0357 | 2.82 |
| F a | 0.2568 | 0.3066 | 0.5768 | 0.0124 | 0.0198 | 0.0360 | 0.0227 | 1.80 |
| F a | 0.8737 | 0.1597 | 0.5799 | 0.0195 | 0.0310 | 0.0559 | 0.0355 | 2.80 |
| F a | 0.1294 | 0.1388 | 0.7186 | 0.0177 | 0.0415 | 0.0727 | 0.0440 | 3.47 |
| F a | 0.6845 | 0.4452 | 0.5448 | 0.0106 | 0.0162 | 0.0337 | 0.0202 | 1.59 |
| F a | 0.8834 | 0.4327 | 0.9201 | 0.0163 | 0.0201 | 0.0630 | 0.0331 | 2.62 |
| F a | 0.2623 | 0.5986 | 0.9026 | 0.0161 | 0.0186 | 0.0544 | 0.0297 | 2.34 |
| F a | 0.6269 | 0.8340 | 0.7599 | 0.0259 | 0.0525 | 0.1180 | 0.0654 | 5.17 |
| F a | 0.5629 | 0.8224 | 0.9537 | 0.0256 | 0.0354 | 0.1312 | 0.0641 | 5.06 |
| Ga a | 0.0870 | 0.4569 | 0.2356 | 0.0091 | 0.0106 | 0.0118 | 0.0105 | 0.83 |
| Ga a | 0.7612 | 0.4522 | 0.1039 | 0.0097 | 0.0102 | 0.0127 | 0.0109 | 0.86 |
| Ga a | 0.6712 | 0.4435 | 0.7422 | 0.0094 | 0.0120 | 0.0137 | 0.0117 | 0.92 |
| Ga a | 0.3405 | 0.4452 | 0.6087 | 0.0094 | 0.0122 | 0.0123 | 0.0113 | 0.89 |
| Sb a | 0.4227 | 0.1192 | 0.3588 | 0.0125 | 0.0178 | 0.0276 | 0.0193 | 1.52 |
| Sb a | 0.9092 | 0.7651 | 0.4790 | 0.0133 | 0.0203 | 0.0286 | 0.0207 | 1.64 |
| Sb a | 0.6690 | 0.1049 | 0.1151 | 0.0129 | 0.0180 | 0.0244 | 0.0185 | 1.46 |
| Sb a | 0.7760 | 0.4156 | 0.4293 | 0.0108 | 0.0163 | 0.0171 | 0.0147 | 1.16 |
| Sb a | 0.3585 | 0.7667 | 0.2350 | 0.0122 | 0.0153 | 0.0315 | 0.0196 | 1.55 |
| Sb a | 0.9132 | 0.0983 | 0.8734 | 0.0128 | 0.0184 | 0.0197 | 0.0170 | 1.34 |
| Sb a | 0.2001 | 0.7576 | 0.9776 | 0.0129 | 0.0217 | 0.0510 | 0.0285 | 2.25 |
| Sb a | 0.2551 | 0.1006 | 0.6195 | 0.0143 | 0.0179 | 0.0214 | 0.0179 | 1.41 |
| Sb a | 0.2899 | 0.4091 | 0.9379 | 0.0105 | 0.0142 | 0.0232 | 0.0160 | 1.26 |
| Sb a | 0.9950 | 0.7435 | 0.7349 | 0.0133 | 0.0225 | 0.0303 | 0.0220 | 1.74 |

| T (K) | Mean U of F | Mean U of Ga | Mean U of Sb |
| --- | --- | --- | --- |
| 0 | 0.0055 | 0.0016 | 0.0019 |
| 100 | 0.0131 | 0.0041 | 0.0067 |
| 200 | 0.0238 | 0.0075 | 0.0130 |
| 300 | 0.0348 | 0.0111 | 0.0194 |
| 400 | 0.0461 | 0.0147 | 0.0258 |
| 600 | 0.0687 | 0.0219 | 0.0387 |
| 900 | 0.1027 | 0.0328 | 0.0580 |

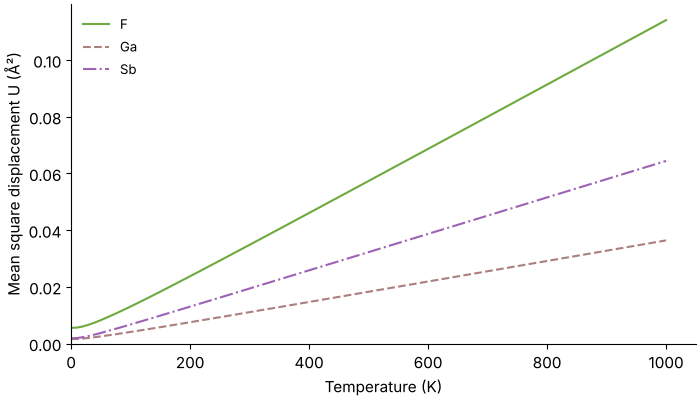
The harmonic mean square displacement along one direction in S114, averaged over directions and over each element's atoms. What remains at 0 K is zero-point motion.

#### The strongest X-ray line, worked through

For 0 3 0, d = 3.4864 Å, so 2θ = 25.53° and sin θ/λ = 0.1434 per Å. Each element's sum is over its atoms in the calculated cell of 56, and holds their phases and thermal factors.

| Element | f (electrons) | Sum, real part | Imaginary part |
| --- | --- | --- | --- |
| F | 7.67 | −8.311 | −3.348 |
| Ga | 27.02 | −2.262 | 3.179 |
| Sb | 44.48 | −2.020 | 9.260 |

Adding f times each sum gives |F| = 518.6 electrons. The line's strength is |F|² times the number of equivalent reflections, 2, times the Lorentz and polarisation factor (1 + cos²2θ)/(sin²θ·cos θ) = 38.1. Neutrons have the same form without the factor 1 + cos²2θ.

#### Lines

From 2θ = 3.1° to 70°, 331 distinct reflections reach 1% of the strongest for X-rays or for neutrons. These are the 150 strongest. Reflections that overlap are listed apart.

| h k l | d (Å) | 2θ (°) | Equivalents | X-ray F (electrons) | X-ray strength (strongest = 100) | Neutron F (fm) | Neutron strength (strongest = 100) |
| --- | --- | --- | --- | --- | --- | --- | --- |
| 0 1 0 | 10.4591 | 8.45 | 2 | 92.8 | 30.7 | 56.1 | 100.0 |
| 0 0 2 | 8.5018 | 10.40 | 2 | 12.7 | 0.4 | 15.1 | 4.8 |
| 0 1 2 | 7.8265 | 11.30 | 2 | 10.0 | 0.2 | 16.3 | 4.7 |
| 0 1 −2 | 5.8097 | 15.24 | 2 | 28.1 | 0.9 | 23.2 | 5.3 |
| 0 2 0 | 5.2295 | 16.94 | 2 | 8.6 | 0.1 | 27.5 | 6.1 |
| 0 2 2 | 5.1918 | 17.06 | 2 | 23.8 | 0.5 | 19.8 | 3.1 |
| 1 0 0 | 4.6720 | 18.98 | 2 | 73.4 | 3.7 | 17.4 | 1.9 |
| 1 1 1 | 4.5790 | 19.37 | 2 | 121.1 | 9.7 | 20.1 | 2.5 |
| 1 0 1 | 4.5600 | 19.45 | 2 | 84.6 | 4.7 | 16.9 | 1.8 |
| 1 1 0 | 4.5295 | 19.58 | 2 | 95.5 | 5.9 | 20.4 | 2.5 |
| 1 0 −1 | 4.4520 | 19.93 | 2 | 119.5 | 8.9 | 7.2 | 0.3 |
| 0 1 4 | 4.4203 | 20.07 | 2 | 293.7 | 53.0 | 56.8 | 18.6 |
| 1 1 2 | 4.3208 | 20.54 | 2 | 69.8 | 2.9 | 9.5 | 0.5 |
| 0 0 4 | 4.2509 | 20.88 | 2 | 155.7 | 13.7 | 35.8 | 6.8 |
| 1 1 −1 | 4.1994 | 21.14 | 2 | 146.1 | 11.8 | 35.9 | 6.7 |
| 1 −1 0 | 4.0433 | 21.97 | 2 | 145.2 | 10.7 | 30.7 | 4.5 |
| −1 1 1 | 4.0006 | 22.20 | 2 | 121.1 | 7.3 | 39.8 | 7.5 |
| 0 2 4 | 3.9133 | 22.70 | 2 | 330.4 | 51.9 | 40.8 | 7.5 |
| 1 2 1 | 3.9050 | 22.75 | 2 | 368.7 | 64.3 | 64.9 | 19.0 |
| 1 −1 1 | 3.8699 | 22.96 | 2 | 356.7 | 59.1 | 73.2 | 23.8 |
| 1 2 0 | 3.7810 | 23.51 | 2 | 117.2 | 6.1 | 22.4 | 2.1 |
| 1 0 3 | 3.6910 | 24.09 | 2 | 246.5 | 25.5 | 51.1 | 10.6 |
| 1 2 3 | 3.5901 | 24.78 | 2 | 225.4 | 20.1 | 37.8 | 5.5 |
| 0 1 −4 | 3.5856 | 24.81 | 2 | 317.4 | 39.8 | 23.6 | 2.1 |
| 1 0 −3 | 3.5249 | 25.25 | 2 | 362.1 | 49.9 | 55.3 | 11.3 |
| 1 2 −1 | 3.5084 | 25.37 | 2 | 133.8 | 6.7 | 31.9 | 3.7 |
| 0 3 0 | 3.4864 | 25.53 | 2 | 518.6 | 100.0 | 93.3 | 31.4 |
| −1 1 3 | 3.4127 | 26.09 | 2 | 269.9 | 25.9 | 68.2 | 16.1 |
| −1 2 1 | 3.2827 | 27.14 | 2 | 160.1 | 8.4 | 18.2 | 1.1 |
| 1 0 4 | 3.2202 | 27.68 | 2 | 111.5 | 3.9 | 16.0 | 0.8 |
| 0 3 4 | 3.1992 | 27.87 | 2 | 152.3 | 7.2 | 17.1 | 0.9 |
| 1 −1 3 | 3.1825 | 28.01 | 2 | 190.9 | 11.1 | 20.9 | 1.3 |
| 1 −2 1 | 3.1048 | 28.73 | 2 | 110.6 | 3.5 | 14.5 | 0.6 |
| 1 0 −4 | 3.0733 | 29.03 | 2 | 105.5 | 3.2 | 9.0 | 0.2 |
| 1 3 3 | 3.0556 | 29.20 | 2 | 217.9 | 13.3 | 23.0 | 1.5 |
| 1 1 5 | 2.9790 | 29.97 | 2 | 151.3 | 6.1 | 14.3 | 0.5 |
| 0 1 6 | 2.9656 | 30.11 | 2 | 124.6 | 4.1 | 10.5 | 0.3 |
| 0 2 −4 | 2.9049 | 30.75 | 2 | 199.5 | 10.0 | 13.6 | 0.5 |
| 1 3 4 | 2.8849 | 30.97 | 2 | 108.5 | 2.9 | 20.3 | 1.0 |
| 0 2 6 | 2.8727 | 31.11 | 2 | 128.7 | 4.0 | 13.2 | 0.4 |
| 1 3 −1 | 2.8391 | 31.49 | 2 | 137.8 | 4.5 | 15.0 | 0.5 |
| 0 0 6 | 2.8339 | 31.54 | 2 | 158.5 | 5.9 | 26.1 | 1.6 |
| 1 2 −3 | 2.8333 | 31.55 | 2 | 187.1 | 8.3 | 18.0 | 0.8 |
| 1 0 5 | 2.8129 | 31.79 | 2 | 196.1 | 9.0 | 36.2 | 3.1 |
| −1 1 5 | 2.7026 | 33.12 | 2 | 81.3 | 1.4 | 47.2 | 4.9 |
| 1 3 5 | 2.6714 | 33.52 | 2 | 195.1 | 7.9 | 35.7 | 2.7 |
| −1 3 1 | 2.6594 | 33.67 | 2 | 135.8 | 3.8 | 42.9 | 3.9 |
| 1 −2 3 | 2.6505 | 33.79 | 2 | 49.3 | 0.5 | 40.5 | 3.5 |
| 0 3 6 | 2.6088 | 34.35 | 2 | 189.4 | 7.1 | 51.1 | 5.4 |
| 0 4 4 | 2.5959 | 34.52 | 2 | 176.7 | 6.1 | 15.7 | 0.5 |
| −1 3 3 | 2.5694 | 34.89 | 2 | 195.4 | 7.3 | 34.3 | 2.4 |
| 0 1 −6 | 2.5515 | 35.14 | 2 | 157.0 | 4.6 | 43.4 | 3.7 |
| −1 2 5 | 2.5489 | 35.18 | 2 | 130.2 | 3.2 | 1.1 | 0.0 |
| 1 3 −3 | 2.3970 | 37.49 | 2 | 226.9 | 8.4 | 61.9 | 6.7 |
| 2 1 0 | 2.3572 | 38.15 | 2 | 136.2 | 2.9 | 50.7 | 4.4 |
| 1 4 5 | 2.3487 | 38.29 | 2 | 39.4 | 0.2 | 106.2 | 19.1 |
| 2 1 2 | 2.3413 | 38.42 | 2 | 186.3 | 5.3 | 82.3 | 11.4 |
| 2 0 0 | 2.3360 | 38.51 | 2 | 185.5 | 5.3 | 59.9 | 6.0 |
| 1 2 7 | 2.3274 | 38.66 | 2 | 227.7 | 7.9 | 36.3 | 2.2 |
| 1 4 −1 | 2.3240 | 38.71 | 2 | 141.7 | 3.0 | 79.9 | 10.6 |
| 2 0 2 | 2.2800 | 39.49 | 2 | 215.6 | 6.7 | 53.2 | 4.5 |
| 2 2 3 | 2.2414 | 40.20 | 2 | 143.1 | 2.9 | 22.4 | 0.8 |
| 2 0 −2 | 2.2260 | 40.49 | 2 | 41.4 | 0.2 | 43.6 | 2.9 |
| 0 1 8 | 2.2146 | 40.71 | 2 | 222.2 | 6.7 | 151.7 | 34.9 |
| 1 −3 3 | 2.2127 | 40.75 | 2 | 195.9 | 5.2 | 44.2 | 3.0 |
| 0 2 8 | 2.2102 | 40.79 | 2 | 300.6 | 12.2 | 107.5 | 17.5 |
| 2 1 −2 | 2.2077 | 40.84 | 2 | 265.8 | 9.5 | 50.6 | 3.9 |
| −1 4 2 | 2.2005 | 40.98 | 2 | 67.6 | 0.6 | 50.4 | 3.8 |
| −1 4 1 | 2.1912 | 41.16 | 2 | 78.3 | 0.8 | 52.6 | 4.1 |
| 1 −2 5 | 2.1893 | 41.20 | 2 | 153.8 | 3.1 | 119.9 | 21.4 |
| 0 5 2 | 2.1868 | 41.25 | 2 | 103.4 | 1.4 | 45.6 | 3.1 |
| −1 4 3 | 2.1734 | 41.52 | 2 | 149.5 | 2.9 | 87.7 | 11.3 |
| 2 1 4 | 2.1690 | 41.60 | 2 | 60.3 | 0.5 | 47.9 | 3.3 |
| 2 2 4 | 2.1604 | 41.78 | 2 | 160.0 | 3.3 | 78.2 | 8.8 |
| −1 1 7 | 2.1535 | 41.92 | 2 | 170.5 | 3.7 | 51.5 | 3.8 |
| 0 5 4 | 2.1449 | 42.09 | 2 | 228.3 | 6.6 | 29.2 | 1.2 |
| 2 3 2 | 2.1447 | 42.10 | 2 | 156.1 | 3.1 | 42.3 | 2.6 |
| 1 5 3 | 2.1273 | 42.46 | 2 | 185.5 | 4.2 | 35.7 | 1.8 |
| 0 0 8 | 2.1255 | 42.50 | 2 | 245.5 | 7.4 | 12.5 | 0.2 |
| 2 0 −3 | 2.1249 | 42.51 | 2 | 57.8 | 0.4 | 50.7 | 3.6 |
| 1 0 −7 | 2.1150 | 42.72 | 2 | 170.5 | 3.5 | 17.7 | 0.4 |
| 0 3 8 | 2.1137 | 42.74 | 2 | 259.4 | 8.2 | 44.7 | 2.8 |
| −1 2 7 | 2.1036 | 42.96 | 2 | 137.3 | 2.3 | 48.4 | 3.2 |
| 2 3 0 | 2.0932 | 43.19 | 2 | 154.6 | 2.8 | 41.9 | 2.4 |
| 1 5 1 | 2.0900 | 43.25 | 2 | 318.5 | 12.0 | 80.8 | 8.9 |
| 1 −4 1 | 2.0738 | 43.61 | 2 | 232.0 | 6.2 | 46.9 | 3.0 |
| 1 4 7 | 2.0614 | 43.88 | 2 | 149.8 | 2.6 | 46.1 | 2.8 |
| 2 −1 3 | 2.0462 | 44.23 | 2 | 160.6 | 2.9 | 25.2 | 0.8 |
| 1 5 5 | 2.0382 | 44.41 | 2 | 195.8 | 4.3 | 143.6 | 26.8 |
| 1 4 −3 | 2.0337 | 44.52 | 2 | 172.0 | 3.3 | 116.2 | 17.5 |
| −1 4 5 | 2.0295 | 44.61 | 2 | 143.3 | 2.3 | 61.2 | 4.8 |
| −2 2 1 | 2.0251 | 44.71 | 2 | 168.7 | 3.1 | 27.2 | 0.9 |
| 1 −1 7 | 2.0176 | 44.89 | 2 | 209.9 | 4.8 | 51.6 | 3.4 |
| 2 0 −4 | 2.0079 | 45.12 | 2 | 153.4 | 2.5 | 116.1 | 17.1 |
| 1 1 −7 | 2.0010 | 45.28 | 2 | 169.4 | 3.1 | 62.0 | 4.8 |
| −2 2 2 | 2.0003 | 45.30 | 2 | 232.4 | 5.8 | 36.4 | 1.7 |
| 1 3 −5 | 1.9933 | 45.47 | 2 | 165.2 | 2.9 | 60.8 | 4.6 |
| 1 −2 6 | 1.9915 | 45.51 | 2 | 132.2 | 1.8 | 63.1 | 5.0 |
| −1 3 7 | 1.9817 | 45.75 | 2 | 211.6 | 4.7 | 39.9 | 2.0 |
| 0 4 −4 | 1.9810 | 45.76 | 2 | 281.7 | 8.3 | 35.0 | 1.5 |
| 2 1 −4 | 1.9686 | 46.07 | 2 | 120.6 | 1.5 | 78.3 | 7.5 |
| 2 4 4 | 1.9157 | 47.42 | 2 | 173.7 | 2.9 | 43.4 | 2.2 |
| 1 −3 5 | 1.8994 | 47.85 | 2 | 317.5 | 9.5 | 149.2 | 25.5 |
| 2 3 6 | 1.8941 | 47.99 | 2 | 175.4 | 2.9 | 36.4 | 1.5 |
| 1 −4 3 | 1.8751 | 48.51 | 2 | 160.8 | 2.4 | 50.2 | 2.8 |
| 1 5 7 | 1.8631 | 48.84 | 2 | 249.6 | 5.6 | 78.9 | 6.9 |
| 1 3 9 | 1.8596 | 48.94 | 2 | 178.1 | 2.8 | 37.9 | 1.6 |
| −1 5 1 | 1.8461 | 49.32 | 2 | 210.6 | 3.9 | 43.3 | 2.0 |
| 2 0 6 | 1.8455 | 49.34 | 2 | 187.9 | 3.1 | 30.9 | 1.0 |
| 2 1 −5 | 1.8416 | 49.45 | 2 | 154.2 | 2.1 | 51.2 | 2.8 |
| 1 −2 7 | 1.8179 | 50.14 | 2 | 181.9 | 2.8 | 87.8 | 8.1 |
| 1 6 3 | 1.8097 | 50.38 | 2 | 248.7 | 5.2 | 90.6 | 8.6 |
| 0 5 8 | 1.7765 | 51.39 | 2 | 201.7 | 3.3 | 33.9 | 1.2 |
| 1 6 5 | 1.7721 | 51.53 | 2 | 207.9 | 3.4 | 71.7 | 5.2 |
| 2 0 −6 | 1.7625 | 51.83 | 2 | 207.5 | 3.4 | 103.8 | 10.8 |
| −1 1 9 | 1.7622 | 51.84 | 2 | 192.5 | 2.9 | 40.4 | 1.6 |
| −2 1 6 | 1.7580 | 51.97 | 2 | 275.0 | 5.9 | 87.8 | 7.7 |
| 2 4 −2 | 1.7542 | 52.09 | 2 | 234.1 | 4.3 | 60.9 | 3.7 |
| 2 5 2 | 1.7528 | 52.14 | 2 | 190.2 | 2.8 | 50.9 | 2.6 |
| −1 2 9 | 1.7522 | 52.16 | 2 | 204.0 | 3.2 | 48.9 | 2.4 |
| 0 6 0 | 1.7432 | 52.45 | 2 | 386.8 | 11.4 | 119.8 | 14.1 |
| 2 −3 2 | 1.7358 | 52.69 | 2 | 237.0 | 4.2 | 60.9 | 3.6 |
| 2 1 −6 | 1.7185 | 53.26 | 2 | 102.6 | 0.8 | 57.4 | 3.2 |
| 0 5 −4 | 1.6894 | 54.25 | 2 | 194.6 | 2.7 | 61.4 | 3.5 |
| 1 6 7 | 1.6686 | 54.99 | 2 | 141.5 | 1.4 | 61.6 | 3.5 |
| 2 2 −6 | 1.6362 | 56.17 | 2 | 247.2 | 4.0 | 46.2 | 1.9 |
| 0 3 −8 | 1.6149 | 56.98 | 2 | 287.4 | 5.2 | 83.1 | 5.9 |
| −1 4 9 | 1.6054 | 57.35 | 2 | 177.4 | 2.0 | 68.2 | 4.0 |
| 0 6 8 | 1.5996 | 57.57 | 2 | 229.7 | 3.3 | 75.5 | 4.8 |
| 2 6 4 | 1.5736 | 58.62 | 2 | 105.9 | 0.7 | 60.7 | 3.0 |
| 0 5 10 | 1.5653 | 58.96 | 2 | 139.5 | 1.1 | 60.6 | 3.0 |
| 1 2 −9 | 1.5420 | 59.94 | 2 | 228.3 | 2.9 | 88.8 | 6.3 |
| 1 6 −3 | 1.5212 | 60.85 | 2 | 246.4 | 3.3 | 40.9 | 1.3 |
| 3 −1 1 | 1.5019 | 61.71 | 2 | 105.1 | 0.6 | 61.2 | 2.9 |
| −1 5 9 | 1.4965 | 61.96 | 2 | 210.9 | 2.3 | 94.8 | 6.8 |
| 0 7 0 | 1.4942 | 62.07 | 2 | 112.2 | 0.7 | 112.7 | 9.6 |
| 2 2 10 | 1.4895 | 62.28 | 2 | 286.6 | 4.3 | 136.1 | 13.9 |
| 2 3 10 | 1.4895 | 62.28 | 2 | 149.3 | 1.2 | 69.2 | 3.6 |
| 0 1 12 | 1.4629 | 63.55 | 2 | 280.5 | 3.9 | 56.5 | 2.3 |
| 3 4 1 | 1.4577 | 63.80 | 2 | 162.7 | 1.3 | 85.2 | 5.3 |
| 3 4 0 | 1.4374 | 64.81 | 2 | 120.4 | 0.7 | 70.0 | 3.5 |
| 0 4 12 | 1.4364 | 64.86 | 2 | 275.7 | 3.6 | 46.7 | 1.5 |
| 3 −2 0 | 1.4342 | 64.97 | 2 | 102.7 | 0.5 | 74.0 | 3.9 |
| 1 3 −9 | 1.4286 | 65.26 | 2 | 76.6 | 0.3 | 67.3 | 3.2 |
| 3 −2 1 | 1.4246 | 65.46 | 2 | 69.2 | 0.2 | 77.9 | 4.2 |
| −1 4 11 | 1.4113 | 66.16 | 2 | 131.6 | 0.8 | 95.8 | 6.3 |
| 2 5 10 | 1.4063 | 66.43 | 2 | 249.0 | 2.8 | 75.8 | 3.9 |
| 2 2 11 | 1.3944 | 67.07 | 2 | 159.8 | 1.1 | 72.6 | 3.6 |
| 3 5 1 | 1.3724 | 68.29 | 2 | 136.5 | 0.8 | 103.5 | 7.1 |
| −1 5 11 | 1.3435 | 69.97 | 2 | 90.9 | 0.3 | 84.1 | 4.5 |

### Limits

As a test, six supercells were drawn from the harmonic phonons' own distribution of displacements, with zero-point motion. This is the rms force that the harmonic constants miss in them, as a share of the whole, at the first of 100, 300 and 600 K where it passes 40%. The test's supercell is smaller than the phonons', and has harmonic constants of its own. A large share need not shift an element's mean frequency much.

| T (K) | All atoms of S114 | F | Ga | Sb |
| --- | --- | --- | --- | --- |
| 300 | 43% | 42% | 28% | 49% |

Texture, absorption, anomalous scattering and diffuse scattering are left out. With the force constants interpolated between the supercell's own wave vectors, S114 has imaginary modes down to 0.47i THz, which are left out of any sum that meets them. At q = (0, −1/12, −1/3) in the conventional cell's reciprocal axes, interpolation gives 0.47i THz, and a supercell that holds that wave vector gives 0.20 THz. So that mode is an artefact of the interpolation. False softness tends to overstate the atoms' thermal motion, and makes other values that hang on the lowest modes less sure. In S114 43% of the rms force at 300 K isn't harmonic, so its values at that temperature and above are rough. No separate long-range electric term is added to the phonons, so the splitting of longitudinal from transverse optical modes is missing at Γ and rough near it.

## Local structure and the atoms' vibrations of polymorph S114

The phonons here are calculated in the learned interatomic potential that was used for the structure search.

Total scattering and X-ray absorption fine structure see distances between atoms, blurred by vibration. Neighbours tend to move together, so the blur is less than their separate motions would give. For two atoms joined by the unit vector d, the mean square relative displacement is σ² = d·U₁·d + d·U₂·d − 2⟨(d·u₁)(d·u₂)⟩, where U is an atom's own mean square displacement and the last term is summed over all the phonons with their phases.

### Polymorph S114

The phonons are the learned potential's, from a supercell of 2408 atoms and a mesh of 14×6×4 wave vectors. Distances are those of its static structure, with no thermal expansion.

#### Near contacts

Each row is a set of contacts that symmetry makes equal, in the first shell of its two elements. Two elements are listed if their shortest distance is within 1.25 times the larger of their nearest-neighbour distances. A shell ends at the widest gap in their distances that begins within 1.35 times the shortest. σ² is in Å². The last column is the share of the two atoms' separate motion at 300 K that their moving together removes.

| Pair | Length (Å) | In the primitive cell | σ² at 20 K | σ² at 100 K | σ² at 200 K | σ² at 300 K | σ² at 450 K | σ² at 600 K | Correlation |
| --- | --- | --- | --- | --- | --- | --- | --- | --- | --- |
| Ga–F | 1.798 | 1 | 0.0020 | 0.0021 | 0.0022 | 0.0025 | 0.0031 | 0.0038 | 89% |
| Ga–F | 1.856 | 1 | 0.0024 | 0.0025 | 0.0028 | 0.0033 | 0.0043 | 0.0054 | 86% |
| Ga–F | 1.860 | 1 | 0.0024 | 0.0025 | 0.0029 | 0.0034 | 0.0045 | 0.0056 | 85% |
| Ga–F | 1.863 | 1 | 0.0022 | 0.0023 | 0.0026 | 0.0030 | 0.0039 | 0.0049 | 84% |
| Ga–F | 1.865 | 1 | 0.0025 | 0.0025 | 0.0028 | 0.0034 | 0.0044 | 0.0056 | 84% |
| Ga–F | 1.866 | 1 | 0.0024 | 0.0025 | 0.0028 | 0.0034 | 0.0044 | 0.0056 | 86% |
| Ga–F | 1.867 | 1 | 0.0025 | 0.0025 | 0.0029 | 0.0034 | 0.0045 | 0.0056 | 85% |
| Ga–F | 1.869 | 1 | 0.0022 | 0.0023 | 0.0027 | 0.0032 | 0.0042 | 0.0052 | 85% |
| Ga–F | 1.869 | 1 | 0.0025 | 0.0026 | 0.0029 | 0.0034 | 0.0045 | 0.0057 | 86% |
| Ga–F | 1.870 | 1 | 0.0024 | 0.0025 | 0.0029 | 0.0034 | 0.0045 | 0.0056 | 86% |
| Ga–F | 1.872 | 1 | 0.0022 | 0.0023 | 0.0027 | 0.0032 | 0.0041 | 0.0052 | 85% |
| Ga–F | 1.872 | 1 | 0.0025 | 0.0025 | 0.0028 | 0.0034 | 0.0044 | 0.0055 | 85% |
| Ga–F | 1.879 | 1 | 0.0023 | 0.0024 | 0.0027 | 0.0033 | 0.0043 | 0.0054 | 83% |
| Ga–F | 1.883 | 1 | 0.0025 | 0.0025 | 0.0028 | 0.0034 | 0.0044 | 0.0055 | 85% |
| Ga–F | 1.885 | 1 | 0.0026 | 0.0026 | 0.0030 | 0.0036 | 0.0048 | 0.0061 | 85% |
| Ga–F | 1.889 | 1 | 0.0026 | 0.0027 | 0.0031 | 0.0037 | 0.0049 | 0.0062 | 82% |
| Ga–F | 1.896 | 1 | 0.0026 | 0.0026 | 0.0030 | 0.0036 | 0.0047 | 0.0060 | 84% |
| Ga–F | 1.898 | 1 | 0.0026 | 0.0027 | 0.0031 | 0.0038 | 0.0050 | 0.0064 | 82% |
| Ga–F | 1.905 | 1 | 0.0026 | 0.0027 | 0.0031 | 0.0038 | 0.0051 | 0.0064 | 83% |
| Ga–F | 1.909 | 1 | 0.0027 | 0.0028 | 0.0032 | 0.0039 | 0.0051 | 0.0065 | 84% |
| Ga–F | 1.912 | 1 | 0.0027 | 0.0028 | 0.0032 | 0.0039 | 0.0052 | 0.0066 | 83% |
| Ga–F | 1.917 | 1 | 0.0027 | 0.0029 | 0.0033 | 0.0041 | 0.0055 | 0.0069 | 84% |
| Ga–F | 1.924 | 1 | 0.0028 | 0.0029 | 0.0034 | 0.0042 | 0.0057 | 0.0072 | 83% |
| Ga–F | 1.926 | 1 | 0.0028 | 0.0029 | 0.0034 | 0.0042 | 0.0057 | 0.0072 | 82% |
| Sb–F | 1.892 | 1 | 0.0017 | 0.0017 | 0.0017 | 0.0019 | 0.0023 | 0.0028 | 97% |
| Sb–F | 1.901 | 1 | 0.0017 | 0.0017 | 0.0018 | 0.0020 | 0.0024 | 0.0029 | 96% |
| Sb–F | 1.902 | 1 | 0.0017 | 0.0017 | 0.0018 | 0.0020 | 0.0024 | 0.0029 | 95% |
| Sb–F | 1.904 | 1 | 0.0017 | 0.0018 | 0.0018 | 0.0020 | 0.0025 | 0.0030 | 95% |
| Sb–F | 1.905 | 1 | 0.0017 | 0.0018 | 0.0018 | 0.0020 | 0.0024 | 0.0029 | 94% |
| Sb–F | 1.907 | 1 | 0.0017 | 0.0018 | 0.0018 | 0.0020 | 0.0025 | 0.0030 | 96% |
| Sb–F | 1.908 | 1 | 0.0018 | 0.0018 | 0.0018 | 0.0020 | 0.0025 | 0.0030 | 94% |
| Sb–F | 1.908 | 1 | 0.0018 | 0.0018 | 0.0019 | 0.0021 | 0.0025 | 0.0031 | 97% |
| Sb–F | 1.909 | 1 | 0.0018 | 0.0018 | 0.0018 | 0.0020 | 0.0025 | 0.0030 | 95% |
| Sb–F | 1.910 | 1 | 0.0018 | 0.0018 | 0.0019 | 0.0021 | 0.0025 | 0.0031 | 95% |
| Sb–F | 1.911 | 1 | 0.0018 | 0.0018 | 0.0019 | 0.0021 | 0.0025 | 0.0030 | 95% |
| Sb–F | 1.918 | 1 | 0.0018 | 0.0018 | 0.0019 | 0.0022 | 0.0026 | 0.0032 | 95% |
| Sb–F | 1.918 | 1 | 0.0018 | 0.0018 | 0.0019 | 0.0021 | 0.0026 | 0.0032 | 94% |
| Sb–F | 1.920 | 1 | 0.0018 | 0.0019 | 0.0020 | 0.0022 | 0.0027 | 0.0033 | 96% |
| Sb–F | 1.920 | 1 | 0.0018 | 0.0019 | 0.0020 | 0.0022 | 0.0027 | 0.0033 | 96% |
| Sb–F | 1.926 | 1 | 0.0019 | 0.0019 | 0.0020 | 0.0022 | 0.0027 | 0.0034 | 93% |
| Sb–F | 1.927 | 1 | 0.0019 | 0.0019 | 0.0020 | 0.0022 | 0.0028 | 0.0034 | 95% |
| Sb–F | 1.928 | 1 | 0.0019 | 0.0019 | 0.0020 | 0.0023 | 0.0028 | 0.0035 | 95% |
| Sb–F | 1.935 | 1 | 0.0019 | 0.0019 | 0.0021 | 0.0023 | 0.0029 | 0.0036 | 96% |
| Sb–F | 1.936 | 1 | 0.0019 | 0.0020 | 0.0023 | 0.0026 | 0.0033 | 0.0042 | 92% |
| Sb–F | 2.038 | 1 | 0.0027 | 0.0030 | 0.0039 | 0.0050 | 0.0068 | 0.0088 | 87% |
| Sb–F | 2.091 | 1 | 0.0027 | 0.0030 | 0.0037 | 0.0047 | 0.0064 | 0.0082 | 79% |
| Sb–F | 2.097 | 1 | 0.0028 | 0.0031 | 0.0041 | 0.0053 | 0.0074 | 0.0095 | 84% |
| Sb–F | 2.104 | 1 | 0.0031 | 0.0035 | 0.0046 | 0.0061 | 0.0085 | 0.0110 | 77% |
| Sb–F | 2.105 | 1 | 0.0033 | 0.0037 | 0.0049 | 0.0065 | 0.0091 | 0.0119 | 82% |
| Sb–F | 2.107 | 1 | 0.0028 | 0.0030 | 0.0039 | 0.0050 | 0.0069 | 0.0089 | 80% |
| Sb–F | 2.124 | 1 | 0.0032 | 0.0036 | 0.0049 | 0.0064 | 0.0090 | 0.0117 | 78% |
| Sb–F | 2.125 | 1 | 0.0033 | 0.0037 | 0.0050 | 0.0066 | 0.0093 | 0.0121 | 79% |
| Sb–F | 2.128 | 1 | 0.0030 | 0.0034 | 0.0045 | 0.0058 | 0.0081 | 0.0106 | 79% |
| Sb–F | 2.131 | 1 | 0.0033 | 0.0037 | 0.0050 | 0.0067 | 0.0094 | 0.0122 | 73% |
| Sb–F | 2.142 | 1 | 0.0030 | 0.0035 | 0.0047 | 0.0063 | 0.0088 | 0.0115 | 76% |
| Sb–F | 2.143 | 1 | 0.0031 | 0.0034 | 0.0044 | 0.0057 | 0.0079 | 0.0102 | 77% |
| Sb–F | 2.148 | 1 | 0.0031 | 0.0034 | 0.0044 | 0.0057 | 0.0080 | 0.0103 | 75% |
| Sb–F | 2.156 | 1 | 0.0032 | 0.0037 | 0.0050 | 0.0067 | 0.0094 | 0.0122 | 78% |
| Sb–F | 2.157 | 1 | 0.0032 | 0.0037 | 0.0050 | 0.0067 | 0.0094 | 0.0123 | 76% |
| Sb–F | 2.163 | 1 | 0.0036 | 0.0043 | 0.0061 | 0.0083 | 0.0118 | 0.0154 | 69% |
| Sb–F | 2.172 | 1 | 0.0032 | 0.0038 | 0.0052 | 0.0069 | 0.0097 | 0.0126 | 76% |
| Sb–F | 2.201 | 1 | 0.0034 | 0.0040 | 0.0054 | 0.0073 | 0.0103 | 0.0134 | 71% |
| Sb–F | 2.249 | 1 | 0.0046 | 0.0061 | 0.0093 | 0.0131 | 0.0189 | 0.0249 | 68% |

Where a shell is narrow, a measurement sees its thermal σ² and the static variance of its lengths added together. By kind, and split at any gap of over 0.2 Å, these are:

| Pair | Contacts in the primitive cell | Mean length (Å) | Static variance (Å²) | Thermal σ² at 20 K (Å²) | At 300 K | Range of lengths (Å) | Range of σ² at 300 K |
| --- | --- | --- | --- | --- | --- | --- | --- |
| Ga–F | 24 | 1.881 | 0.0007 | 0.0025 | 0.0035 | 1.798 to 1.926 | 0.0025 to 0.0042 |
| Sb–F | 39 | 2.022 | 0.0133 | 0.0025 | 0.0043 | 1.892 to 2.249 | 0.0019 to 0.0131 |

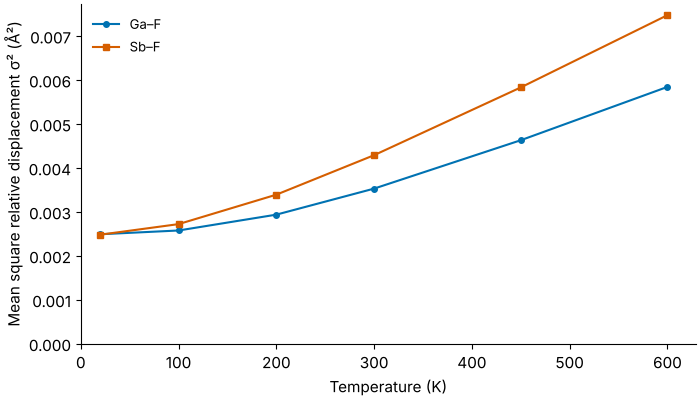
The mean σ² of each kind of near contact in S114. A stiff bond has a small value that rises slowly.

#### Pair distribution

Every pair within 13.5 Å adds a Gaussian of variance σ² at its distance. With ρᵢⱼ(r) the pairs of two elements per Å and per atom, each counted from both of its atoms, ρ the atoms per Å³ and w an element's weight, G(r) = Σ wᵢ·wⱼ·ρᵢⱼ(r)/(⟨w⟩²·r) − 4πr·ρ. Here ρ = 1/15.640. For X-rays w is taken as the atomic number, and for neutrons it is the natural element's scattering length in pymatgen's table. At 300 K, in 1/Å²:

| r (Å) | X-rays | neutrons |
| --- | --- | --- |
| 1.20 | −0.96 | −0.96 |
| 1.30 | −1.04 | −1.04 |
| 1.40 | −1.12 | −1.12 |
| 1.50 | −1.21 | −1.21 |
| 1.60 | −1.29 | −1.29 |
| 1.70 | −1.32 | −1.29 |
| 1.80 | −0.04 | 0.40 |
| 1.90 | 5.07 | 4.69 |
| 2.00 | 0.34 | 0.04 |
| 2.10 | 0.27 | −0.36 |
| 2.20 | −0.35 | −0.80 |
| 2.30 | −1.44 | −1.47 |
| 2.40 | −1.58 | −1.12 |
| 2.50 | −1.21 | 0.25 |
| 2.60 | −0.64 | 2.13 |
| 2.70 | −0.47 | 2.55 |
| 2.80 | −0.76 | 1.38 |
| 2.90 | −0.78 | 0.40 |
| 3.00 | −0.96 | −0.19 |
| 3.10 | −1.42 | −0.70 |
| 3.20 | −1.52 | −0.90 |
| 3.30 | −1.53 | −0.94 |
| 3.40 | −1.43 | −0.87 |
| 3.50 | −1.22 | −0.79 |
| 3.60 | −0.81 | −0.67 |
| 3.70 | 0.30 | −0.14 |
| 3.80 | 0.85 | −0.16 |
| 3.90 | 0.10 | −0.74 |
| 4.00 | −0.45 | −0.82 |
| 4.10 | 0.16 | −0.37 |
| 4.20 | 0.98 | 0.11 |
| 4.30 | 1.10 | 0.33 |
| 4.40 | 1.70 | 0.65 |
| 4.50 | 2.52 | 1.00 |
| 4.60 | 3.07 | 1.38 |
| 4.70 | 3.10 | 1.65 |
| 4.80 | 2.28 | 1.49 |
| 4.90 | 1.01 | 0.94 |
| 5.00 | 0.10 | 0.38 |
| 5.10 | −0.22 | 0.04 |
| 5.20 | −0.25 | −0.11 |
| 5.30 | −0.34 | −0.24 |
| 5.40 | −0.44 | −0.37 |
| 5.50 | −0.33 | −0.36 |
| 5.60 | −0.04 | −0.14 |
| 5.70 | 0.00 | −0.05 |
| 5.80 | −0.19 | −0.05 |
| 5.90 | −0.43 | −0.09 |
| 6.00 | −0.73 | −0.26 |
| 6.10 | −1.01 | −0.51 |
| 6.20 | −1.12 | −0.64 |
| 6.30 | −1.08 | −0.60 |
| 6.40 | −1.07 | −0.55 |
| 6.50 | −1.07 | −0.49 |
| 6.60 | −0.99 | −0.39 |
| 6.70 | −0.77 | −0.25 |
| 6.80 | −0.44 | −0.10 |
| 6.90 | −0.22 | 0.04 |
| 7.00 | −0.28 | 0.12 |
| 7.10 | −0.39 | 0.17 |
| 7.20 | −0.21 | 0.21 |
| 7.30 | 0.12 | 0.19 |
| 7.40 | 0.38 | 0.14 |
| 7.50 | 0.51 | 0.07 |
| 7.60 | 0.52 | −0.03 |
| 7.70 | 0.53 | −0.09 |
| 7.80 | 0.52 | −0.12 |
| 7.90 | 0.45 | −0.10 |
| 8.00 | 0.45 | 0.00 |

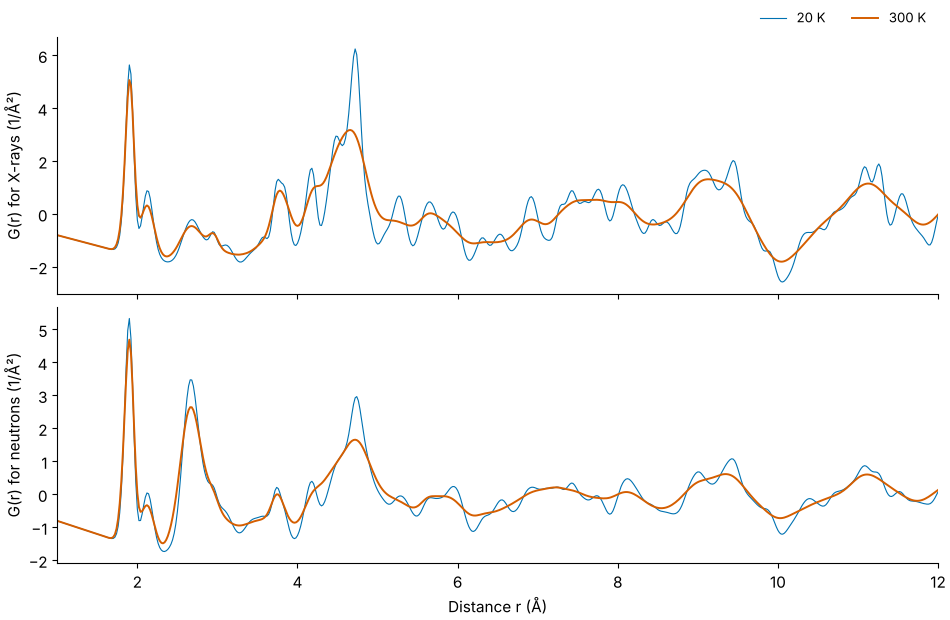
The reduced pair distribution function of S114 at 20 and 300 K, weighted for X-rays and for neutrons. The peaks' widths come from harmonic vibration alone, with no instrument's blur.

#### Kinetic energies and isotopes

An atom's kinetic energy K is half of its share of every mode's energy, and its mean force constant is its mass times its mean square angular frequency. K exceeds the classical 3kT/2 by an amount that, when hot, goes as the force constant over the mass, so among one element's sites the stiffest draws the heavy isotopes most. Modes too soft to count elsewhere are given their classical energy here. For a nominal isotope one unit heavier than the element's mean mass m, whether or not it has one, ln β = (K/kT − 3/2)/(m + 1), to first order in the mass. For the first site below at 300 K that is (46.696/25.852 − 1.5)/(19.00 + 1) = 15.31×10⁻³. Between two phases at equilibrium the difference of their 1000 ln β is the vibrational part of the fractionation, per thousand. In the heaviest elements the nucleus's size matters more.

| Element | Atoms | Nearest neighbour (Å) | K at 20 K (meV) | K at 300 K | K at 600 K | Force constant (N/m) | 1000 ln β at 300 K | At 600 K |
| --- | --- | --- | --- | --- | --- | --- | --- | --- |
| F | 1 | 1.935 | 26.645 | 46.696 | 81.775 | 130 | 15.31 | 4.08 |
| F | 1 | 1.928 | 24.584 | 46.160 | 81.507 | 122 | 14.28 | 3.82 |
| F | 1 | 2.125 | 22.475 | 44.320 | 80.447 | 88 | 10.72 | 2.80 |
| F | 1 | 1.865 | 27.950 | 46.694 | 81.739 | 129 | 15.31 | 4.05 |
| F | 1 | 1.866 | 27.822 | 46.867 | 81.850 | 132 | 15.65 | 4.15 |
| F | 1 | 1.889 | 29.333 | 47.041 | 81.895 | 133 | 15.98 | 4.20 |
| F | 1 | 1.883 | 33.313 | 49.188 | 83.072 | 170 | 20.14 | 5.33 |
| F | 1 | 1.905 | 32.110 | 48.459 | 82.664 | 157 | 18.73 | 4.94 |
| F | 1 | 1.863 | 29.620 | 48.381 | 82.746 | 161 | 18.58 | 5.02 |
| F | 1 | 1.798 | 27.261 | 46.977 | 81.948 | 136 | 15.86 | 4.25 |
| F | 1 | 1.904 | 27.785 | 47.654 | 82.336 | 148 | 17.17 | 4.62 |
| F | 1 | 1.920 | 25.797 | 46.637 | 81.767 | 130 | 15.20 | 4.07 |
| F | 1 | 2.105 | 20.378 | 43.680 | 80.115 | 78 | 9.48 | 2.47 |
| F | 1 | 1.885 | 28.156 | 46.703 | 81.735 | 128 | 15.33 | 4.04 |
| F | 1 | 1.911 | 27.595 | 47.375 | 82.172 | 143 | 16.63 | 4.46 |
| F | 1 | 1.927 | 24.998 | 46.312 | 81.586 | 124 | 14.57 | 3.90 |
| F | 1 | 1.898 | 29.108 | 47.134 | 81.962 | 135 | 16.16 | 4.26 |
| F | 1 | 1.905 | 27.518 | 47.383 | 82.186 | 143 | 16.64 | 4.48 |
| F | 1 | 1.908 | 27.512 | 47.403 | 82.195 | 144 | 16.68 | 4.49 |
| F | 1 | 1.909 | 26.968 | 47.213 | 82.094 | 140 | 16.31 | 4.39 |
| F | 1 | 1.920 | 25.980 | 46.632 | 81.759 | 130 | 15.19 | 4.06 |
| F | 1 | 1.918 | 26.301 | 46.894 | 81.905 | 134 | 15.70 | 4.21 |
| F | 1 | 1.926 | 27.083 | 46.930 | 81.912 | 135 | 15.77 | 4.21 |
| F | 1 | 2.104 | 21.597 | 44.116 | 80.346 | 85 | 10.32 | 2.70 |
| F | 1 | 1.870 | 28.560 | 47.117 | 81.975 | 136 | 16.13 | 4.27 |
| F | 1 | 1.856 | 27.782 | 46.667 | 81.725 | 128 | 15.26 | 4.03 |
| F | 1 | 1.867 | 27.660 | 46.489 | 81.618 | 125 | 14.91 | 3.93 |
| F | 1 | 1.896 | 32.788 | 48.937 | 82.934 | 165 | 19.65 | 5.20 |
| F | 1 | 1.917 | 31.887 | 48.344 | 82.601 | 155 | 18.50 | 4.88 |
| F | 1 | 1.869 | 29.771 | 48.432 | 82.773 | 162 | 18.67 | 5.05 |
| F | 1 | 1.860 | 26.621 | 46.343 | 81.568 | 124 | 14.63 | 3.88 |
| F | 1 | 1.910 | 26.175 | 46.920 | 81.935 | 136 | 15.75 | 4.24 |
| F | 1 | 1.907 | 26.595 | 47.168 | 82.074 | 140 | 16.23 | 4.37 |
| F | 1 | 2.038 | 25.465 | 45.361 | 80.993 | 105 | 12.73 | 3.32 |
| F | 1 | 1.869 | 27.759 | 46.564 | 81.663 | 126 | 15.06 | 3.97 |
| F | 1 | 1.901 | 27.329 | 47.446 | 82.230 | 145 | 16.77 | 4.52 |
| F | 1 | 1.918 | 25.225 | 46.556 | 81.735 | 129 | 15.04 | 4.04 |
| F | 1 | 1.872 | 28.808 | 46.955 | 81.863 | 132 | 15.82 | 4.17 |
| F | 1 | 1.902 | 27.958 | 47.660 | 82.343 | 148 | 17.18 | 4.63 |
| F | 1 | 1.936 | 26.878 | 46.750 | 81.802 | 131 | 15.42 | 4.11 |
| F | 1 | 1.892 | 26.480 | 47.552 | 82.320 | 148 | 16.97 | 4.61 |
| F | 1 | 1.908 | 26.247 | 47.015 | 81.990 | 137 | 15.93 | 4.29 |
| Ga | 1 | 1.863 | 24.842 | 45.325 | 80.994 | 387 | 3.58 | 0.94 |
| Ga | 1 | 1.798 | 24.575 | 45.293 | 80.987 | 387 | 3.56 | 0.94 |
| Ga | 1 | 1.856 | 24.665 | 45.232 | 80.942 | 381 | 3.53 | 0.93 |
| Ga | 1 | 1.860 | 24.710 | 45.232 | 80.941 | 381 | 3.53 | 0.93 |
| Sb | 1 | 1.904 | 14.917 | 42.174 | 79.359 | 356 | 1.07 | 0.28 |
| Sb | 1 | 1.907 | 14.447 | 42.100 | 79.323 | 349 | 1.05 | 0.28 |
| Sb | 1 | 1.911 | 14.845 | 42.140 | 79.339 | 352 | 1.06 | 0.28 |
| Sb | 1 | 1.905 | 14.556 | 42.198 | 79.381 | 361 | 1.08 | 0.29 |
| Sb | 1 | 1.909 | 14.780 | 42.187 | 79.368 | 358 | 1.07 | 0.29 |
| Sb | 1 | 1.910 | 14.475 | 42.062 | 79.301 | 345 | 1.03 | 0.27 |
| Sb | 1 | 1.908 | 14.061 | 42.065 | 79.305 | 346 | 1.04 | 0.28 |
| Sb | 1 | 1.901 | 14.707 | 42.182 | 79.369 | 358 | 1.07 | 0.29 |
| Sb | 1 | 1.902 | 14.676 | 42.099 | 79.320 | 348 | 1.05 | 0.28 |
| Sb | 1 | 1.892 | 14.440 | 42.213 | 79.391 | 363 | 1.08 | 0.29 |

### Limits

As a test, six supercells were drawn from the harmonic phonons' own distribution of displacements, with zero-point motion. This is the rms force that the harmonic constants miss in them, as a share of the whole, at the first of 100, 300 and 600 K where it passes 40%. The test's supercell is smaller than the phonons', and has harmonic constants of its own. A large share need not shift an element's mean frequency much.

| T (K) | All atoms of S114 | F | Ga | Sb |
| --- | --- | --- | --- | --- |
| 300 | 43% | 42% | 28% | 49% |

The motion is harmonic, so the peaks are symmetric. These values have no error bar of their own. With the force constants interpolated between the supercell's own wave vectors, S114 has imaginary modes down to 0.47i THz, which are left out of any sum that meets them. At q = (0, −1/12, −1/3) in the conventional cell's reciprocal axes, interpolation gives 0.47i THz, and a supercell that holds that wave vector gives 0.20 THz. So that mode is an artefact of the interpolation. False softness tends to overstate the atoms' thermal motion, and makes other values that hang on the lowest modes less sure. In S114 43% of the rms force at 300 K isn't harmonic, so its values at that temperature and above are rough. No separate long-range electric term is added to the phonons, so the splitting of longitudinal from transverse optical modes is missing at Γ and rough near it.
